# Simulated properties of Rb3Cu2SeBr3, polymorph S15

The nominal charges in Rb3Cu2SeBr3 are Rb +1, Cu +1, Se -2 and Br -1. A structure search gave the polymorphs and their orderings their names. “The learned potential” is the interatomic potential of that search. Our DFT code, like VASP, is a plane-wave DFT code. These logs supplement a report on the compound, whose other calculations supply the inputs that aren't derived here.

S15, an ordered state, as relaxed in r²SCAN+rVV10 with no U, in fractional coordinates:
P1; a 4.731, b 6.901, c 36.205, α 91.0, β 91.9, γ 91.8
Rb 0.051 0.879 0.531
Rb 0.981 0.844 0.258
Rb 0.605 0.401 0.736
Rb 0.015 0.861 0.394
Rb 0.952 0.831 0.121
Rb 0.412 0.321 0.055
Rb 0.568 0.387 0.599
Rb 0.494 0.352 0.326
Rb 0.088 0.894 0.667
Rb 0.531 0.370 0.463
Rb 0.126 0.914 0.802
Rb 0.455 0.337 0.190
Cu 0.207 0.393 0.873
Cu 0.388 0.823 0.984
Cu 0.726 0.456 0.909
Cu 0.862 0.792 0.948
Cu 0.387 0.907 0.914
Cu 0.388 0.235 0.939
Cu 0.262 0.576 0.933
Cu 0.886 0.119 0.920
Se 0.007 0.708 0.882
Se 0.068 0.080 0.980
Se 0.562 0.154 0.872
Se 0.631 0.522 0.976
Br 0.466 0.837 0.190
Br 0.498 0.852 0.326
Br 0.123 0.403 0.802
Br 0.087 0.395 0.667
Br 0.533 0.870 0.463
Br 0.441 0.826 0.055
Br 0.975 0.344 0.258
Br 0.013 0.361 0.395
Br 0.607 0.901 0.735
Br 0.569 0.887 0.599
Br 0.050 0.379 0.531
Br 0.934 0.331 0.122
Rb has 6 Se/Br at 3.32–3.57 Å; Cu has 2 or 3 Se/Br at 2.31–2.65 Å; Cu–Cu contacts of 2.43–2.51 Å.
By those neighbours, the Rb polyhedra share corners and edges with one another and form sheets; the Cu polyhedra share corners and edges with one another and form sheets. All the bonds between cations and anions together form a three-dimensional network.

A calculation below may use another cell or other axes, or relax the structure again.

## Charges and bonding of Rb3Cu2SeBr3 in polymorph S15

It is one ordered structure, in space group P1.

Bader's analysis divides space at the surfaces across which the electron density has no gradient, so that each nucleus has a basin. The basins were found in the density of all electrons, rebuilt from the projector-augmented waves, with the weights of Yu and Trinkle in critic2. The smooth valence density was then added up in them, since a grid can't resolve the cusps at the nuclei.

The cell has 36 atoms, and these vectors in Å, which fix the axes x, y and z and all fractional coordinates: a₁ = (4.7308, -0.0638, 0.0014); a₂ = (-0.1242, 6.9001, 0.0315); a₃ = (-1.2510, -0.8333, 36.1743). The density is that of r²SCAN+rVV10 in VASP at 600 eV, on a 5×4×1 mesh of k-points, and is tabulated on a grid of 72×100×540 points.

```
       N       E                     dE             d eps       ncg     rms          rms(c)
DAV:   1    -0.547382881647E+03   -0.54738E+03   -0.94235E+01  5608   0.693E+01    0.560E+01
DAV:   2    -0.545467487312E+03    0.19154E+01   -0.11100E+02  5372   0.825E+01    0.513E+01
DAV:   3    -0.537235104947E+03    0.82324E+01   -0.36637E+01  5104   0.383E+01    0.164E+01
DAV:   4    -0.536090905720E+03    0.11442E+01   -0.92677E+00  5984   0.239E+01    0.140E+01
DAV:   5    -0.536414250804E+03   -0.32335E+00   -0.37730E+00  5408   0.136E+01    0.964E+00
DAV:   6    -0.536391871303E+03    0.22380E-01   -0.11404E+00  5424   0.993E+00    0.745E+00
DAV:   7    -0.536372592859E+03    0.19278E-01   -0.56802E-01  6816   0.284E+00    0.578E+00
DAV:   8    -0.536333650294E+03    0.38943E-01   -0.11062E-01  5736   0.332E+00    0.263E+00
DAV:   9    -0.536303127658E+03    0.30523E-01   -0.15912E-01  6080   0.445E+00    0.222E+00
DAV:  10    -0.536307281128E+03   -0.41535E-02   -0.80038E-02  5680   0.123E+00    0.973E-01
DAV:  11    -0.536308107955E+03   -0.82683E-03   -0.74189E-03  6752   0.317E-01    0.115E+00
DAV:  12    -0.536309667913E+03   -0.15600E-02   -0.12286E-03  5936   0.281E-01    0.142E+00
DAV:  13    -0.536307098862E+03    0.25691E-02   -0.16963E-03  5080   0.368E-01    0.981E-01
DAV:  14    -0.536304007839E+03    0.30910E-02   -0.10993E-02  5920   0.986E-01    0.214E+00
DAV:  15    -0.536304450956E+03   -0.44312E-03   -0.42398E-03  5904   0.303E-01    0.146E+00
DAV:  16    -0.536304166763E+03    0.28419E-03   -0.73956E-04  5600   0.158E-01    0.916E-01
DAV:  17    -0.536308883504E+03   -0.47167E-02   -0.25152E-02  6072   0.104E+00    0.540E+00
DAV:  18    -0.536313508160E+03   -0.46247E-02   -0.15102E-02  6800   0.528E-01    0.788E+00
DAV:  19    -0.536314668023E+03   -0.11599E-02   -0.20184E-03  4832   0.153E-01    0.851E+00
DAV:  20    -0.536306909305E+03    0.77587E-02   -0.53758E-03  5144   0.579E-01    0.672E+00
DAV:  21    -0.536302125814E+03    0.47835E-02   -0.16422E-02  6416   0.494E-01    0.320E+00
DAV:  22    -0.536301611984E+03    0.51383E-03   -0.53172E-03  6672   0.345E-01    0.123E+00
DAV:  23    -0.536301545151E+03    0.66833E-04   -0.10794E-03  5976   0.192E-01    0.175E+00
DAV:  24    -0.536301529810E+03    0.15341E-04   -0.85947E-04  5664   0.137E-01    0.171E+00
DAV:  25    -0.536301538076E+03   -0.82660E-05   -0.26401E-04  4944   0.577E-02    0.167E+00
DAV:  26    -0.536301516110E+03    0.21966E-04   -0.19602E-05  3384   0.348E-02    0.150E+00
DAV:  27    -0.536301456215E+03    0.59895E-04   -0.11733E-04  4776   0.636E-02    0.981E-01
DAV:  28    -0.536301425978E+03    0.30237E-04   -0.69764E-05  4640   0.508E-02    0.573E-01
DAV:  29    -0.536301413430E+03    0.12548E-04   -0.28799E-05  3280   0.346E-02    0.468E-01
DAV:  30    -0.536301389932E+03    0.23498E-04   -0.51380E-05  4392   0.615E-02    0.118E-01
DAV:  31    -0.536301391634E+03   -0.17022E-05   -0.43946E-05  3632   0.230E-02
   1 F= -.53630139E+03 E0= -.53630139E+03  d E =-.234145E-23
```

This is critic2's table, with the atoms in order of atomic number. Volumes are in bohr³, each of 0.14818 Å³. The last column has the valence electrons in each basin, and the columns cp, ncp and mult, which label the sites, aren't used. Nor are Pop and Lap, the sums of the whole density and its Laplacian, which the cusps spoil.

```
* Integrated atomic properties
# Integrable properties 1 to 4
# Id   cp   ncp   Name  Z   mult     Volume            Pop             Lap          electrons
  1    1    1      Cu   29  --   9.83395810E+01  2.92728838E+01 -2.06862172E-01  1.06144727E+01
  2    2    2      Cu   29  --   9.93387357E+01  2.78810318E+01  2.92400759E-01  1.06296398E+01
  3    3    3      Cu   29  --   8.65125818E+01  2.74393503E+01 -2.22885154E-01  1.07155107E+01
  4    4    4      Cu   29  --   8.49627531E+01  3.21943064E+01 -7.49652123E-01  1.07224874E+01
  5    5    5      Cu   29  --   9.02576316E+01  2.78070096E+01  4.28587492E-02  1.07323330E+01
  6    6    6      Cu   29  --   8.57237039E+01  2.76912506E+01  4.09911527E-01  1.07371226E+01
  7    7    7      Cu   29  --   8.41650811E+01  2.81405672E+01  2.01784128E-01  1.08039113E+01
  8    8    8      Cu   29  --   8.72201454E+01  3.38452563E+01 -4.20629890E-01  1.07556925E+01
  9    9    9      Se   34  --   1.92705153E+02  3.31366879E+01  3.36811548E-01  6.64895912E+00
  10   10   10     Se   34  --   2.04066204E+02  3.89184184E+01  2.07411925E-01  6.59616586E+00
  11   11   11     Se   34  --   2.01614486E+02  3.31945079E+01 -2.47623486E-01  6.61391102E+00
  12   12   12     Se   34  --   1.99261198E+02  3.34355259E+01  2.52128941E-03  6.61108369E+00
  13   13   13     Br   35  --   3.40433191E+02  3.42446912E+01 -2.26189207E-01  7.83688358E+00
  14   14   14     Br   35  --   3.40471137E+02  3.79766124E+01 -8.36464591E-01  7.83715346E+00
  15   15   15     Br   35  --   3.04180983E+02  3.49662634E+01  4.47417311E-01  7.74510391E+00
  16   16   16     Br   35  --   3.40198999E+02  3.42904276E+01  1.23257759E-01  7.83678590E+00
  17   17   17     Br   35  --   3.40259452E+02  3.55226370E+01 -1.21507072E+00  7.83702194E+00
  18   18   18     Br   35  --   3.08250385E+02  3.42496231E+01 -1.41291773E-01  7.74574345E+00
  19   19   19     Br   35  --   3.40139282E+02  3.43863420E+01  3.47638406E-01  7.83650709E+00
  20   20   20     Br   35  --   3.40359765E+02  5.61801102E+01 -6.50549575E+00  7.83708285E+00
  21   21   21     Br   35  --   3.38687157E+02  3.64867909E+01 -8.69876004E-01  7.83482029E+00
  22   22   22     Br   35  --   3.39760277E+02  3.46183900E+01 -7.39943464E-02  7.83627441E+00
  23   23   23     Br   35  --   3.40337543E+02  3.47225184E+01 -4.51145769E-01  7.83708397E+00
  24   24   24     Br   35  --   3.39663311E+02  3.68162993E+01 -9.57341482E-01  7.83520849E+00
  25   25   25     Rb   37  --   2.02983669E+02  3.47363997E+01  4.73014954E-01  8.16333032E+00
  26   26   26     Rb   37  --   2.03184230E+02  3.46201000E+01  2.49181964E-01  8.16313941E+00
  27   27   27     Rb   37  --   2.01744091E+02  3.48540970E+01  7.45095373E-01  8.16533518E+00
  28   28   28     Rb   37  --   2.03142400E+02  5.91087704E+01  6.41941685E+00  8.16329851E+00
  29   29   29     Rb   37  --   2.02030870E+02  3.46110981E+01  7.47118061E-01  8.16508976E+00
  30   30   30     Rb   37  --   2.07249397E+02  3.46701358E+01  1.40445762E-01  8.16278703E+00
  31   31   31     Rb   37  --   2.03076272E+02  3.47579318E+01  3.23857873E-01  8.16323710E+00
  32   32   32     Rb   37  --   2.03104241E+02  3.48719158E+01  5.67202249E-01  8.16320881E+00
  33   33   33     Rb   37  --   2.02797193E+02  3.47338219E+01  6.53387244E-02  8.16325070E+00
  34   34   34     Rb   37  --   2.03144780E+02  3.79311625E+01  6.85708441E-01  8.16329797E+00
  35   35   35     Rb   37  --   2.05268744E+02  3.52045301E+01 -1.70941699E-02  8.16404805E+00
  36   36   36     Rb   37  --   2.03049538E+02  3.46969611E+01  3.13222994E-01  8.16302420E+00
------------------------------------------------------------------------------------------------
  Sum                            7.96768416E+03  1.26221443E+03  8.88200624E-12  3.04000006E+02
```

critic2 took 14.0 s, reading the grids included, with 16 threads (Intel(R) Xeon(R) Processor).

The basins hold 304.000 of the cell's 304 valence electrons, and fill 1180.69 of its 1180.69 Å³. An atom's charge is the valence count that the calculation gives it, less the electrons N in its basin. Its radius is that of a sphere of the basin's volume.

| Site | Atoms | Fractional position | Valence | N | Charge (e) | Volume (Å³) | Radius (Å) |
| --- | --- | --- | --- | --- | --- | --- | --- |
| Rb1 | 1 | 0.051 0.879 0.531 | 9 | 8.163 | +0.837 | 30.08 | 1.93 |
| Rb2 | 1 | 0.981 0.844 0.258 | 9 | 8.163 | +0.837 | 30.11 | 1.93 |
| Rb3 | 1 | 0.605 0.401 0.736 | 9 | 8.165 | +0.835 | 29.90 | 1.93 |
| Rb4 | 1 | 0.015 0.861 0.394 | 9 | 8.163 | +0.837 | 30.10 | 1.93 |
| Rb5 | 1 | 0.952 0.831 0.121 | 9 | 8.165 | +0.835 | 29.94 | 1.93 |
| Rb6 | 1 | 0.412 0.321 0.055 | 9 | 8.163 | +0.837 | 30.71 | 1.94 |
| Rb7 | 1 | 0.568 0.387 0.599 | 9 | 8.163 | +0.837 | 30.09 | 1.93 |
| Rb8 | 1 | 0.494 0.352 0.326 | 9 | 8.163 | +0.837 | 30.10 | 1.93 |
| Rb9 | 1 | 0.088 0.894 0.667 | 9 | 8.163 | +0.837 | 30.05 | 1.93 |
| Rb10 | 1 | 0.531 0.370 0.463 | 9 | 8.163 | +0.837 | 30.10 | 1.93 |
| Rb11 | 1 | 0.126 0.914 0.802 | 9 | 8.164 | +0.836 | 30.42 | 1.94 |
| Rb12 | 1 | 0.455 0.337 0.190 | 9 | 8.163 | +0.837 | 30.09 | 1.93 |
| Cu1 | 1 | 0.207 0.393 0.873 | 11 | 10.614 | +0.386 | 14.57 | 1.52 |
| Cu2 | 1 | 0.388 0.823 0.984 | 11 | 10.630 | +0.370 | 14.72 | 1.52 |
| Cu3 | 1 | 0.726 0.456 0.909 | 11 | 10.716 | +0.284 | 12.82 | 1.45 |
| Cu4 | 1 | 0.862 0.792 0.948 | 11 | 10.723 | +0.277 | 12.59 | 1.44 |
| Cu5 | 1 | 0.387 0.907 0.914 | 11 | 10.732 | +0.268 | 13.37 | 1.47 |
| Cu6 | 1 | 0.388 0.235 0.939 | 11 | 10.737 | +0.263 | 12.70 | 1.45 |
| Cu7 | 1 | 0.262 0.576 0.933 | 11 | 10.804 | +0.196 | 12.47 | 1.44 |
| Cu8 | 1 | 0.886 0.119 0.920 | 11 | 10.756 | +0.244 | 12.92 | 1.46 |
| Se1 | 1 | 0.007 0.708 0.882 | 6 | 6.649 | -0.649 | 28.56 | 1.90 |
| Se2 | 1 | 0.068 0.080 0.980 | 6 | 6.596 | -0.596 | 30.24 | 1.93 |
| Se3 | 1 | 0.562 0.154 0.872 | 6 | 6.614 | -0.614 | 29.88 | 1.92 |
| Se4 | 1 | 0.631 0.522 0.976 | 6 | 6.611 | -0.611 | 29.53 | 1.92 |
| Br1 | 1 | 0.466 0.837 0.190 | 7 | 7.837 | -0.837 | 50.45 | 2.29 |
| Br2 | 1 | 0.498 0.852 0.326 | 7 | 7.837 | -0.837 | 50.45 | 2.29 |
| Br3 | 1 | 0.123 0.403 0.802 | 7 | 7.745 | -0.745 | 45.07 | 2.21 |
| Br4 | 1 | 0.087 0.395 0.667 | 7 | 7.837 | -0.837 | 50.41 | 2.29 |
| Br5 | 1 | 0.533 0.870 0.463 | 7 | 7.837 | -0.837 | 50.42 | 2.29 |
| Br6 | 1 | 0.441 0.826 0.055 | 7 | 7.746 | -0.746 | 45.68 | 2.22 |
| Br7 | 1 | 0.975 0.344 0.258 | 7 | 7.837 | -0.837 | 50.40 | 2.29 |
| Br8 | 1 | 0.013 0.361 0.395 | 7 | 7.837 | -0.837 | 50.44 | 2.29 |
| Br9 | 1 | 0.607 0.901 0.735 | 7 | 7.835 | -0.835 | 50.19 | 2.29 |
| Br10 | 1 | 0.569 0.887 0.599 | 7 | 7.836 | -0.836 | 50.35 | 2.29 |
| Br11 | 1 | 0.050 0.379 0.531 | 7 | 7.837 | -0.837 | 50.43 | 2.29 |
| Br12 | 1 | 0.934 0.331 0.122 | 7 | 7.835 | -0.835 | 50.33 | 2.29 |

For an error bar the charges were found again in r²SCAN with lighter settings: 500 eV, a 3×2×1 mesh, a grid of 60×90×432 points and no rVV10.

```
* Integrated atomic properties
# Integrable properties 1 to 4
# Id   cp   ncp   Name  Z   mult     Volume            Pop             Lap          electrons
  1    1    1      Cu   29  --   9.77336286E+01  2.73245175E+01  3.15890749E-01  1.06090168E+01
  2    2    2      Cu   29  --   9.85768028E+01  3.12458328E+01  4.06614152E-02  1.06230760E+01
  3    3    3      Cu   29  --   8.68912658E+01  2.72785293E+01 -5.06644407E-01  1.07120760E+01
  4    4    4      Cu   29  --   8.53431092E+01  2.74648574E+01 -1.40973492E-01  1.07207186E+01
  5    5    5      Cu   29  --   9.08658190E+01  2.74184743E+01  5.83275508E-01  1.07347638E+01
  6    6    6      Cu   29  --   8.61711260E+01  2.87831914E+01  1.71680464E-01  1.07355149E+01
  7    7    7      Cu   29  --   8.44260021E+01  3.13316734E+01  3.94228665E-01  1.08027848E+01
  8    8    8      Cu   29  --   8.74091846E+01  2.75162770E+01  1.04728303E-01  1.07548719E+01
  9    9    9      Se   34  --   1.93106714E+02  3.32278342E+01  1.05309204E-02  6.65720270E+00
  10   10   10     Se   34  --   2.03713625E+02  3.35845794E+01  2.20165338E-03  6.59618790E+00
  11   11   11     Se   34  --   2.00939150E+02  3.40062799E+01 -1.73616110E-01  6.61436392E+00
  12   12   12     Se   34  --   1.99434657E+02  3.70217256E+01  1.48598831E-01  6.61862345E+00
  13   13   13     Br   35  --   3.40377572E+02  3.70969350E+01  1.81537865E-01  7.83968174E+00
  14   14   14     Br   35  --   3.40504529E+02  3.60392812E+01 -8.99591701E-02  7.84046415E+00
  15   15   15     Br   35  --   3.03666060E+02  3.40876322E+01 -7.40423904E-01  7.74538716E+00
  16   16   16     Br   35  --   3.40162625E+02  3.42505973E+01 -2.04764326E-01  7.83958205E+00
  17   17   17     Br   35  --   3.40294964E+02  3.68199069E+01 -2.63729346E-01  7.84066017E+00
  18   18   18     Br   35  --   3.07881294E+02  3.40872050E+01 -1.15847155E+00  7.74740122E+00
  19   19   19     Br   35  --   3.40138044E+02  3.41788241E+01 -2.60943936E-01  7.83967906E+00
  20   20   20     Br   35  --   3.40369695E+02  3.41811639E+01 -6.46464774E-02  7.84064852E+00
  21   21   21     Br   35  --   3.38718679E+02  3.41973489E+01 -2.91230563E-01  7.83728733E+00
  22   22   22     Br   35  --   3.39762019E+02  3.57130038E+01 -9.20588024E-01  7.83948919E+00
  23   23   23     Br   35  --   3.40346495E+02  3.50079421E+01 -8.96790689E-01  7.84039762E+00
  24   24   24     Br   35  --   3.39677357E+02  3.45735376E+01 -1.13413212E-01  7.83768070E+00
  25   25   25     Rb   37  --   2.03023629E+02  3.78368358E+01  8.91977425E-01  8.16118412E+00
  26   26   26     Rb   37  --   2.03234418E+02  3.48960712E+01  3.93320738E-01  8.16085576E+00
  27   27   27     Rb   37  --   2.01767223E+02  3.54623705E+01  3.33519475E-01  8.16237222E+00
  28   28   28     Rb   37  --   2.03171197E+02  3.45230535E+01  9.36233081E-02  8.16116373E+00
  29   29   29     Rb   37  --   2.02034660E+02  3.47059070E+01  3.97594595E-02  8.16213222E+00
  30   30   30     Rb   37  --   2.07275271E+02  3.45244996E+01  4.19361272E-01  8.15950913E+00
  31   31   31     Rb   37  --   2.03114608E+02  3.97379848E+01  1.12365828E+00  8.16096608E+00
  32   32   32     Rb   37  --   2.03144029E+02  3.48760226E+01 -9.40997063E-02  8.16108329E+00
  33   33   33     Rb   37  --   2.02828617E+02  3.46811787E+01  3.56475452E-02  8.16080541E+00
  34   34   34     Rb   37  --   2.03177767E+02  3.72096186E+01  3.07273952E-01  8.16116166E+00
  35   35   35     Rb   37  --   2.05329772E+02  3.44363257E+01  4.12581262E-01  8.16066451E+00
  36   36   36     Rb   37  --   2.03072553E+02  3.50454285E+01 -8.37621782E-02  8.16054873E+00
------------------------------------------------------------------------------------------------
  Sum                            7.96768416E+03  1.21437245E+03  1.55442326E-12  3.04000006E+02
```

critic2 took 9.2 s, reading the grids included, with 16 threads (AMD EPYC).

Then they were found with those settings in the hybrid HSE06.

```
       N       E                     dE             d eps       ncg     rms          rms(c)
DAV:   1    -0.160212015871E+03   -0.16021E+03   -0.43842E+00  1980   0.178E+01    0.189E+01
DAV:   2    -0.160330592433E+03   -0.11858E+00   -0.20475E+00  1596   0.874E+00    0.151E+01
DAV:   3    -0.160332100834E+03   -0.15084E-02   -0.29282E-01  1984   0.242E+00    0.115E+01
DAV:   4    -0.160328220154E+03    0.38807E-02   -0.58070E-02  1848   0.105E+00    0.787E+00
DAV:   5    -0.160325724526E+03    0.24956E-02   -0.12793E-02  1420   0.506E-01    0.557E+00
DAV:   6    -0.160323998716E+03    0.17258E-02   -0.25227E-03  1028   0.270E-01    0.409E+00
DAV:   7    -0.160323130448E+03    0.86827E-03   -0.13128E-03   792   0.197E-01    0.304E+00
DAV:   8    -0.160322692406E+03    0.43804E-03   -0.87545E-04   764   0.163E-01    0.227E+00
DAV:   9    -0.160322489357E+03    0.20305E-03   -0.76400E-04   740   0.152E-01    0.168E+00
DAV:  10    -0.160322406911E+03    0.82447E-04   -0.62127E-04   740   0.138E-01    0.125E+00
DAV:  11    -0.160322380763E+03    0.26147E-04   -0.49245E-04   728   0.122E-01    0.920E-01
DAV:  12    -0.160322377657E+03    0.31061E-05   -0.37384E-04   728   0.108E-01    0.675E-01
DAV:  13    -0.160322382470E+03   -0.48126E-05   -0.28260E-04   728   0.935E-02    0.489E-01
DAV:  14    -0.160322388191E+03   -0.57214E-05   -0.21219E-04   728   0.822E-02
   1 F= -.16032239E+03 E0= -.16032239E+03  d E =-.259043E-25
```

```
* Integrated atomic properties
# Integrable properties 1 to 4
# Id   cp   ncp   Name  Z   mult     Volume            Pop             Lap          electrons
  1    1    1      Cu   29  --   9.69911812E+01  2.73391207E+01  2.92028522E-01  1.06236617E+01
  2    2    2      Cu   29  --   9.77591556E+01  3.12603762E+01 -4.21098855E-02  1.06377856E+01
  3    3    3      Cu   29  --   8.63832515E+01  2.72833193E+01 -5.52479506E-01  1.07184060E+01
  4    4    4      Cu   29  --   8.50697551E+01  2.74735731E+01 -1.24821681E-01  1.07309526E+01
  5    5    5      Cu   29  --   8.99793757E+01  2.74084970E+01  5.52891039E-01  1.07255403E+01
  6    6    6      Cu   29  --   8.57228092E+01  2.87867388E+01  1.75847559E-01  1.07398238E+01
  7    7    7      Cu   29  --   8.36714930E+01  3.13180509E+01  3.70100036E-01  1.07903060E+01
  8    8    8      Cu   29  --   8.69396329E+01  2.75166822E+01  1.12127619E-01  1.07559189E+01
  9    9    9      Se   34  --   1.94132811E+02  3.32169580E+01  4.33655708E-02  6.64737026E+00
  10   10   10     Se   34  --   2.04680890E+02  3.35791375E+01 -1.52874680E-02  6.59194307E+00
  11   11   11     Se   34  --   2.01588587E+02  3.39968291E+01 -1.74721583E-01  6.60584425E+00
  12   12   12     Se   34  --   2.00421119E+02  3.70135612E+01  1.81494515E-01  6.61167134E+00
  13   13   13     Br   35  --   3.40072433E+02  3.70957064E+01  1.85153935E-01  7.83815836E+00
  14   14   14     Br   35  --   3.40117765E+02  3.60382786E+01 -9.76880524E-02  7.83744623E+00
  15   15   15     Br   35  --   3.04232108E+02  3.40902513E+01 -7.39775264E-01  7.74962943E+00
  16   16   16     Br   35  --   3.39863808E+02  3.42493730E+01 -1.83546495E-01  7.83814137E+00
  17   17   17     Br   35  --   3.39885376E+02  3.68189769E+01 -2.61183715E-01  7.83714428E+00
  18   18   18     Br   35  --   3.08399362E+02  3.40897093E+01 -1.05896674E+00  7.75144659E+00
  19   19   19     Br   35  --   3.39792930E+02  3.41775771E+01 -2.75672949E-01  7.83742002E+00
  20   20   20     Br   35  --   3.39967676E+02  3.41802369E+01 -6.18434328E-02  7.83718763E+00
  21   21   21     Br   35  --   3.38385668E+02  3.41955621E+01 -3.00591264E-01  7.83625345E+00
  22   22   22     Br   35  --   3.39414792E+02  3.57117949E+01 -9.10228854E-01  7.83723670E+00
  23   23   23     Br   35  --   3.39964635E+02  3.50069095E+01 -8.98748661E-01  7.83736337E+00
  24   24   24     Br   35  --   3.39323348E+02  3.45718254E+01 -1.07344001E-01  7.83659594E+00
  25   25   25     Rb   37  --   2.03299192E+02  3.78382859E+01  9.06296636E-01  8.16172791E+00
  26   26   26     Rb   37  --   2.03519980E+02  3.48974824E+01  4.01103074E-01  8.16179320E+00
  27   27   27     Rb   37  --   2.02001544E+02  3.54637844E+01  3.36483477E-01  8.16421868E+00
  28   28   28     Rb   37  --   2.03437099E+02  3.45245534E+01  9.02973015E-02  8.16145018E+00
  29   29   29     Rb   37  --   2.02260097E+02  3.47073554E+01  4.35202558E-02  8.16390359E+00
  30   30   30     Rb   37  --   2.07790638E+02  3.45260109E+01  4.40386750E-01  8.16183521E+00
  31   31   31     Rb   37  --   2.03398909E+02  3.97393871E+01  1.09825035E+00  8.16188254E+00
  32   32   32     Rb   37  --   2.03416272E+02  3.48774566E+01 -9.58204027E-02  8.16158753E+00
  33   33   33     Rb   37  --   2.03135044E+02  3.46824235E+01  3.24188242E-02  8.16216474E+00
  34   34   34     Rb   37  --   2.03444878E+02  3.72110379E+01  2.97858676E-01  8.16145040E+00
  35   35   35     Rb   37  --   2.05837662E+02  3.44376109E+01  4.28250491E-01  8.16285736E+00
  36   36   36     Rb   37  --   2.03382885E+02  3.50466912E+01 -8.70446782E-02  8.16188782E+00
------------------------------------------------------------------------------------------------
  Sum                            7.96768416E+03  1.21437112E+03 -8.41600400E-12  3.04000006E+02
```

The error bar is the root of the sum of the squares of the two changes in each element's mean. It covers the settings and the choice between these two functionals, and not the choice of how to divide space.

| Element | First run (e) | Lighter settings (e) | HSE06 (e) | ± |
| --- | --- | --- | --- | --- |
| Rb | +0.836 | +0.839 | +0.838 | 0.003 |
| Cu | +0.286 | +0.288 | +0.285 | 0.004 |
| Se | -0.618 | -0.622 | -0.614 | 0.008 |
| Br | -0.821 | -0.824 | -0.823 | 0.003 |

Hirshfeld's rule divides space otherwise. It shares the density at each point among the atoms in proportion to their free, neutral densities, and usually gives smaller charges. Here it was applied to the smooth valence density of the first run.

```
* Integrated atomic properties
# Integrable properties 1 to 4
# Id   cp   ncp   Name  Z   mult     Volume            Pop             Lap          electrons
  1    1    1      Cu   29  --   1.14874397E+02  2.95316275E+01 -2.19817527E-01  1.08650883E+01
  2    2    2      Cu   29  --   1.16043916E+02  2.81275645E+01 -2.16659897E-01  1.08678401E+01
  3    3    3      Cu   29  --   9.57908433E+01  2.76473580E+01 -2.51392226E-01  1.09144138E+01
  4    4    4      Cu   29  --   9.45659658E+01  3.24017637E+01 -3.49363016E-01  1.09201787E+01
  5    5    5      Cu   29  --   9.92590959E+01  2.80006002E+01 -1.86929643E-01  1.09186951E+01
  6    6    6      Cu   29  --   9.47929923E+01  2.78820877E+01 -2.16177748E-01  1.09199312E+01
  7    7    7      Cu   29  --   9.05708438E+01  2.82771439E+01 -2.95464204E-01  1.09315277E+01
  8    8    8      Cu   29  --   9.45682532E+01  3.40099781E+01 -4.37820550E-01  1.09102798E+01
  9    9    9      Se   34  --   1.60775766E+02  3.26640451E+01  3.54734461E-01  6.19788644E+00
  10   10   10     Se   34  --   1.70382441E+02  3.84858987E+01  3.46889117E-01  6.18427601E+00
  11   11   11     Se   34  --   1.67480273E+02  3.27338148E+01  3.23283331E-01  6.17413528E+00
  12   12   12     Se   34  --   1.66389697E+02  3.29866144E+01  3.32715165E-01  6.18313561E+00
  13   13   13     Br   35  --   2.27135339E+02  3.36718899E+01 -1.22393527E+00  7.27662217E+00
  14   14   14     Br   35  --   2.27050988E+02  3.74037883E+01 -1.22724819E+00  7.27641120E+00
  15   15   15     Br   35  --   2.17300656E+02  3.44611718E+01 -9.55945553E-01  7.24982803E+00
  16   16   16     Br   35  --   2.27027278E+02  3.37175400E+01 -1.22441009E+00  7.27641784E+00
  17   17   17     Br   35  --   2.26950602E+02  3.49498481E+01 -1.22551790E+00  7.27631659E+00
  18   18   18     Br   35  --   2.19231343E+02  3.37427872E+01 -9.59547927E-01  7.24871802E+00
  19   19   19     Br   35  --   2.26894851E+02  3.38134622E+01 -1.22533490E+00  7.27608064E+00
  20   20   20     Br   35  --   2.26994906E+02  5.56073118E+01 -1.23532840E+00  7.27637056E+00
  21   21   21     Br   35  --   2.26702665E+02  3.59173775E+01 -1.21671665E+00  7.27797134E+00
  22   22   22     Br   35  --   2.26725336E+02  3.40455099E+01 -1.22554396E+00  7.27585329E+00
  23   23   23     Br   35  --   2.26996202E+02  3.41496710E+01 -1.22521268E+00  7.27632051E+00
  24   24   24     Br   35  --   2.27111894E+02  3.62470621E+01 -1.21671865E+00  7.27852256E+00
  25   25   25     Rb   37  --   3.16233128E+02  3.53092762E+01  1.22559604E+00  8.72396035E+00
  26   26   26     Rb   37  --   3.16553446E+02  3.51930304E+01  1.22575809E+00  8.72371784E+00
  27   27   27     Rb   37  --   3.17753734E+02  3.54387065E+01  1.26401026E+00  8.73699212E+00
  28   28   28     Rb   37  --   3.16500049E+02  5.96815011E+01  1.22914544E+00  8.72386406E+00
  29   29   29     Rb   37  --   3.18792875E+02  3.51950348E+01  1.26238593E+00  8.73611757E+00
  30   30   30     Rb   37  --   3.16688701E+02  3.52641672E+01  1.31416661E+00  8.74040812E+00
  31   31   31     Rb   37  --   3.16286261E+02  3.53308612E+01  1.22509342E+00  8.72382233E+00
  32   32   32     Rb   37  --   3.16462349E+02  3.54447424E+01  1.22943957E+00  8.72379032E+00
  33   33   33     Rb   37  --   3.15769001E+02  3.53069985E+01  1.22683463E+00  8.72397340E+00
  34   34   34     Rb   37  --   3.16470592E+02  3.85038601E+01  1.22864297E+00  8.72383194E+00
  35   35   35     Rb   37  --   3.12294836E+02  3.58002683E+01  1.31997104E+00  8.74303054E+00
  36   36   36     Rb   37  --   3.16262644E+02  3.52700630E+01  1.22641891E+00  8.72367658E+00
------------------------------------------------------------------------------------------------
  Sum                            7.96768416E+03  1.26221443E+03  9.27999899E-10  3.04000006E+02
```

critic2 took 22.8 s, reading the grids included, with 16 threads (Intel(R) Xeon(R) Processor).

| Element | Valence | Mean N | Hirshfeld charge (e) | Bader charge (e) |
| --- | --- | --- | --- | --- |
| Rb | 9 | 8.729 | +0.271 | +0.836 |
| Cu | 11 | 10.906 | +0.094 | +0.286 |
| Se | 6 | 6.185 | -0.185 | -0.618 |
| Br | 7 | 7.272 | -0.272 | -0.821 |

The nominal charges are oxidation states that were assumed with the composition, and not calculated, so they need not be this structure's. Against them the mean Bader charges are Rb +0.84 for +1 (84%), Cu +0.29 for +1 (29%), Se -0.62 for -2 (31%) and Br -0.82 for -1 (82%).

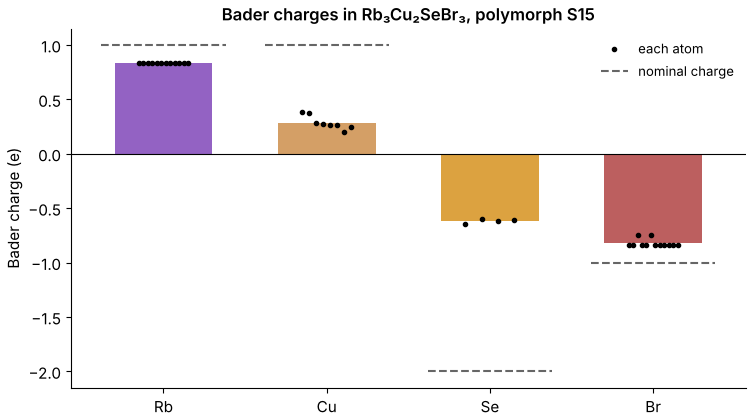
The Bader charge of each atom (dots) and each element's mean (bars), with the assumed nominal charges (dashed).

Neighbours are pairs with no third atom in the sphere that they span, and within 1.2 times either atom's nearest distance, with each distance scaled by the two covalent radii. A contact with under a fifth of the density of the densest one between the same elements is left out, as is one whose line dips twice. Along each pair's straight line the density of all electrons was interpolated, and its least value found. That lies close to the bond critical point of an unbent bond. It is low where closed shells touch, and higher where electrons are shared. Its place divides the distance into two radii.

| Pair | Distance (Å) | In the cell | Least density (e/Å³) | First radius (Å) | Second radius (Å) |
| --- | --- | --- | --- | --- | --- |
| Cu8–Se3 | 2.308 | 1 | 0.538 | 1.06 | 1.25 |
| Cu8–Se2 | 2.319 | 1 | 0.532 | 1.07 | 1.25 |
| Cu7–Se4 | 2.351 | 1 | 0.497 | 1.08 | 1.27 |
| Cu2–Se2 | 2.369 | 1 | 0.484 | 1.07 | 1.30 |
| Cu7–Se1 | 2.371 | 1 | 0.475 | 1.09 | 1.28 |
| Cu1–Se3 | 2.386 | 1 | 0.463 | 1.07 | 1.31 |
| Cu4–Se4 | 2.389 | 1 | 0.457 | 1.08 | 1.31 |
| Cu6–Se2 | 2.390 | 1 | 0.466 | 1.10 | 1.29 |
| Cu3–Se1 | 2.394 | 1 | 0.447 | 1.08 | 1.32 |
| Cu2–Se4 | 2.422 | 1 | 0.436 | 1.09 | 1.33 |
| Cu1–Se1 | 2.427 | 1 | 0.431 | 1.09 | 1.33 |
| Cu4–Se2 | 2.435 | 1 | 0.423 | 1.10 | 1.34 |
| Cu5–Se3 | 2.435 | 1 | 0.428 | 1.10 | 1.34 |
| Cu5–Se1 | 2.458 | 1 | 0.403 | 1.11 | 1.35 |
| Cu3–Se3 | 2.535 | 1 | 0.353 | 1.14 | 1.39 |
| Cu3–Se4 | 2.536 | 1 | 0.355 | 1.14 | 1.39 |
| Cu4–Se1 | 2.570 | 1 | 0.330 | 1.16 | 1.41 |
| Cu6–Se4 | 2.586 | 1 | 0.323 | 1.16 | 1.42 |
| Cu6–Se3 | 2.651 | 1 | 0.293 | 1.19 | 1.46 |
| Cu2–Br6 | 2.566 | 1 | 0.308 | 1.13 | 1.44 |
| Cu1–Br3 | 2.569 | 1 | 0.306 | 1.13 | 1.44 |
| Cu5–Cu6 | 2.435 | 1 | 0.312 | 1.22 | 1.22 |
| Cu6–Cu7 | 2.457 | 1 | 0.303 | 1.23 | 1.23 |
| Cu5–Cu7 | 2.459 | 1 | 0.305 | 1.23 | 1.23 |
| Cu3–Cu6 | 2.476 | 1 | 0.299 | 1.24 | 1.24 |
| Cu4–Cu8 | 2.489 | 1 | 0.290 | 1.24 | 1.24 |
| Cu3–Cu8 | 2.503 | 1 | 0.280 | 1.25 | 1.25 |
| Cu1–Cu7 | 2.506 | 1 | 0.288 | 1.25 | 1.25 |
| Cu4–Cu7 | 2.517 | 1 | 0.270 | 1.26 | 1.26 |
| Cu2–Cu7 | 2.534 | 1 | 0.277 | 1.27 | 1.27 |
| Cu3–Cu7 | 2.548 | 1 | 0.263 | 1.27 | 1.27 |
| Cu6–Cu8 | 2.549 | 1 | 0.269 | 1.27 | 1.27 |
| Cu2–Cu5 | 2.621 | 1 | 0.238 | 1.34 | 1.28 |
| Cu6–Cu8 | 2.624 | 1 | 0.232 | 1.29 | 1.34 |
| Cu2–Cu4 | 2.640 | 1 | 0.227 | 1.32 | 1.32 |
| Cu4–Cu5 | 2.688 | 1 | 0.203 | 1.34 | 1.34 |
| Cu1–Cu3 | 2.707 | 1 | 0.205 | 1.35 | 1.35 |
| Cu5–Cu8 | 2.741 | 1 | 0.211 | 1.37 | 1.37 |
| Cu3–Cu7 | 2.753 | 1 | 0.195 | 1.38 | 1.38 |
| Cu3–Cu4 | 2.753 | 1 | 0.196 | 1.38 | 1.38 |
| Cu1–Cu3 | 2.762 | 1 | 0.192 | 1.41 | 1.35 |
| Cu2–Cu4 | 2.762 | 1 | 0.197 | 1.38 | 1.38 |
| Cu1–Cu6 | 2.787 | 1 | 0.190 | 1.39 | 1.39 |
| Cu5–Cu8 | 2.839 | 1 | 0.158 | 1.42 | 1.42 |
| Cu4–Cu5 | 2.913 | 1 | 0.160 | 1.46 | 1.46 |
| Cu1–Cu8 | 2.998 | 1 | 0.128 | 1.50 | 1.50 |
| Rb5–Br6 | 3.352 | 1 | 0.084 | 1.61 | 1.74 |
| Rb3–Br3 | 3.373 | 1 | 0.081 | 1.62 | 1.75 |
| Rb3–Br3 | 3.374 | 1 | 0.082 | 1.62 | 1.75 |
| Rb11–Br3 | 3.375 | 1 | 0.082 | 1.59 | 1.79 |
| Rb6–Br12 | 3.380 | 1 | 0.081 | 1.59 | 1.79 |
| Rb11–Br9 | 3.383 | 1 | 0.081 | 1.59 | 1.79 |
| Rb11–Br9 | 3.390 | 1 | 0.079 | 1.59 | 1.80 |
| Rb5–Br6 | 3.396 | 1 | 0.078 | 1.63 | 1.77 |
| Rb12–Br12 | 3.406 | 1 | 0.077 | 1.60 | 1.81 |
| Rb2–Br1 | 3.408 | 1 | 0.077 | 1.60 | 1.81 |
| Rb6–Br12 | 3.409 | 1 | 0.076 | 1.60 | 1.81 |
| Rb5–Br1 | 3.410 | 1 | 0.076 | 1.60 | 1.81 |
| Rb9–Br10 | 3.410 | 1 | 0.076 | 1.60 | 1.81 |
| Rb12–Br7 | 3.412 | 1 | 0.076 | 1.60 | 1.81 |
| Rb8–Br7 | 3.413 | 1 | 0.076 | 1.60 | 1.81 |
| Rb4–Br2 | 3.414 | 1 | 0.076 | 1.60 | 1.81 |
| Rb9–Br10 | 3.414 | 1 | 0.076 | 1.60 | 1.81 |
| Rb9–Br9 | 3.414 | 1 | 0.076 | 1.60 | 1.81 |
| Rb1–Br5 | 3.416 | 2 | 0.075 | 1.61 | 1.81 |
| Rb2–Br2 | 3.416 | 1 | 0.075 | 1.61 | 1.81 |
| Rb10–Br8 | 3.416 | 1 | 0.075 | 1.61 | 1.81 |
| Rb1–Br10 | 3.417 | 1 | 0.075 | 1.61 | 1.81 |
| Rb7–Br11 | 3.417 | 1 | 0.075 | 1.61 | 1.81 |
| Rb8–Br8 | 3.417 | 1 | 0.075 | 1.61 | 1.81 |
| Rb4–Br5 | 3.418 | 1 | 0.075 | 1.61 | 1.81 |
| Rb6–Br6 | 3.418 | 1 | 0.075 | 1.61 | 1.81 |
| Rb7–Br4 | 3.418 | 1 | 0.075 | 1.61 | 1.81 |
| Rb1–Br10 | 3.419 | 1 | 0.075 | 1.61 | 1.81 |
| Rb7–Br11 | 3.419 | 1 | 0.075 | 1.61 | 1.81 |
| Rb10–Br11 | 3.419 | 1 | 0.075 | 1.61 | 1.81 |
| Rb10–Br8 | 3.419 | 1 | 0.075 | 1.61 | 1.81 |
| Rb3–Br4 | 3.420 | 1 | 0.075 | 1.61 | 1.81 |
| Rb7–Br4 | 3.420 | 1 | 0.075 | 1.61 | 1.81 |
| Rb9–Br9 | 3.420 | 1 | 0.075 | 1.61 | 1.81 |
| Rb4–Br5 | 3.421 | 1 | 0.075 | 1.61 | 1.81 |
| Rb4–Br2 | 3.421 | 1 | 0.075 | 1.61 | 1.81 |
| Rb8–Br8 | 3.421 | 1 | 0.075 | 1.61 | 1.81 |
| Rb8–Br7 | 3.421 | 1 | 0.075 | 1.61 | 1.81 |
| Rb10–Br11 | 3.421 | 1 | 0.075 | 1.61 | 1.81 |
| Rb12–Br7 | 3.422 | 1 | 0.075 | 1.61 | 1.81 |
| Rb3–Br4 | 3.424 | 1 | 0.074 | 1.61 | 1.81 |
| Rb2–Br2 | 3.426 | 1 | 0.074 | 1.61 | 1.82 |
| Rb2–Br1 | 3.427 | 1 | 0.074 | 1.61 | 1.82 |
| Rb12–Br12 | 3.429 | 1 | 0.074 | 1.61 | 1.82 |
| Rb5–Br1 | 3.439 | 1 | 0.072 | 1.62 | 1.82 |
| Rb3–Br9 | 3.448 | 1 | 0.071 | 1.62 | 1.83 |
| Rb5–Br12 | 3.449 | 1 | 0.071 | 1.62 | 1.83 |
| Rb1–Br11 | 3.450 | 1 | 0.071 | 1.62 | 1.83 |
| Rb2–Br7 | 3.450 | 1 | 0.071 | 1.62 | 1.83 |
| Rb7–Br10 | 3.450 | 1 | 0.071 | 1.62 | 1.83 |
| Rb8–Br2 | 3.450 | 1 | 0.071 | 1.62 | 1.83 |
| Rb9–Br4 | 3.450 | 1 | 0.071 | 1.62 | 1.83 |
| Rb12–Br1 | 3.450 | 1 | 0.071 | 1.62 | 1.83 |
| Rb1–Br11 | 3.451 | 1 | 0.071 | 1.62 | 1.83 |
| Rb2–Br7 | 3.451 | 1 | 0.071 | 1.62 | 1.83 |
| Rb4–Br8 | 3.451 | 2 | 0.071 | 1.62 | 1.83 |
| Rb7–Br10 | 3.451 | 1 | 0.071 | 1.62 | 1.83 |
| Rb8–Br2 | 3.451 | 1 | 0.071 | 1.62 | 1.83 |
| Rb9–Br4 | 3.451 | 1 | 0.071 | 1.62 | 1.83 |
| Rb10–Br5 | 3.451 | 2 | 0.071 | 1.62 | 1.83 |
| Rb12–Br1 | 3.452 | 1 | 0.070 | 1.62 | 1.83 |
| Rb3–Br9 | 3.453 | 1 | 0.070 | 1.62 | 1.83 |
| Rb5–Br12 | 3.454 | 1 | 0.070 | 1.62 | 1.83 |
| Rb6–Br6 | 3.489 | 1 | 0.065 | 1.64 | 1.85 |
| Rb11–Br3 | 3.526 | 1 | 0.061 | 1.66 | 1.87 |
| Rb11–Se1 | 3.316 | 1 | 0.090 | 1.59 | 1.72 |
| Rb6–Se4 | 3.360 | 1 | 0.085 | 1.61 | 1.75 |
| Rb6–Se2 | 3.472 | 1 | 0.066 | 1.67 | 1.81 |
| Rb11–Se3 | 3.568 | 1 | 0.054 | 1.71 | 1.86 |

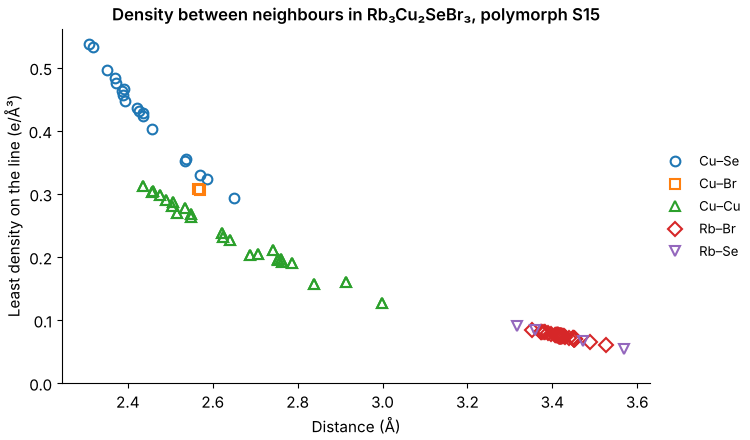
The least electron density on the straight line between each pair of neighbours, against their distance.

This is the density in e/Å³ along the densest contact of each pair of elements, against the share of the way from the first atom to the second.

| Share | Cu–Se, 2.31 Å | Cu–Br, 2.57 Å | Cu–Cu, 2.43 Å | Rb–Br, 3.35 Å | Rb–Se, 3.32 Å |
| --- | --- | --- | --- | --- | --- |
| 0.15 | 27.4 | 20.8 | 24.1 | 4.77 | 4.96 |
| 0.20 | 10.8 | 7.12 | 8.96 | 2.24 | 2.29 |
| 0.25 | 4.08 | 2.48 | 3.31 | 1.22 | 1.26 |
| 0.30 | 1.71 | 1 | 1.39 | 0.6 | 0.629 |
| 0.35 | 0.895 | 0.505 | 0.71 | 0.283 | 0.301 |
| 0.40 | 0.615 | 0.339 | 0.444 | 0.142 | 0.153 |
| 0.45 | 0.54 | 0.309 | 0.338 | 0.0898 | 0.0971 |
| 0.50 | 0.562 | 0.353 | 0.312 | 0.0882 | 0.0938 |
| 0.55 | 0.65 | 0.456 | 0.339 | 0.124 | 0.129 |
| 0.60 | 0.792 | 0.632 | 0.445 | 0.205 | 0.206 |
| 0.65 | 1.01 | 0.895 | 0.712 | 0.353 | 0.342 |
| 0.70 | 1.44 | 1.27 | 1.39 | 0.612 | 0.57 |
| 0.75 | 2.79 | 1.97 | 3.31 | 1.03 | 0.933 |
| 0.80 | 8.32 | 4.54 | 8.95 | 1.75 | 1.71 |
| 0.85 | 30.7 | 18.6 | 24 | 5.01 | 5.76 |

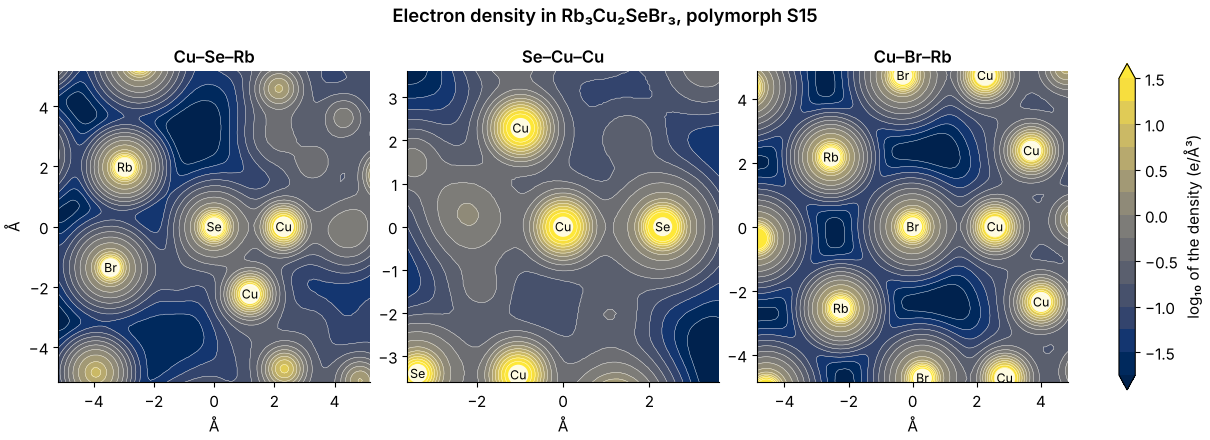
The density of all electrons in planes through Cu–Se–Rb, Se–Cu–Cu and Cu–Br–Rb, with contours a quarter of a decade apart. Atoms within 0.35 Å of a plane are labelled.

The electron localisation function, ELF, is near 1 where electrons pair, 0.5 in a uniform gas, and near 0 between closed shells. It was found from the smooth valence orbitals on a grid of 28×42×224 points, so it is only qualitative near a nucleus, and means nothing inside the cores. These are its values along the same lines.

| Share | Cu–Se | Cu–Br | Cu–Cu | Rb–Br | Rb–Se |
| --- | --- | --- | --- | --- | --- |
| 0.25 | 0.11 | 0.14 | 0.17 | 0.89 | 0.88 |
| 0.30 | 0.17 | 0.15 | 0.22 | 0.82 | 0.82 |
| 0.35 | 0.18 | 0.12 | 0.21 | 0.59 | 0.60 |
| 0.40 | 0.21 | 0.11 | 0.19 | 0.18 | 0.20 |
| 0.45 | 0.35 | 0.22 | 0.21 | 0.04 | 0.05 |
| 0.50 | 0.57 | 0.44 | 0.23 | 0.07 | 0.07 |
| 0.55 | 0.73 | 0.69 | 0.21 | 0.31 | 0.34 |
| 0.60 | 0.80 | 0.81 | 0.20 | 0.67 | 0.72 |
| 0.65 | 0.81 | 0.86 | 0.22 | 0.81 | 0.86 |
| 0.70 | 0.80 | 0.86 | 0.23 | 0.86 | 0.90 |
| 0.75 | 0.74 | 0.84 | 0.17 | 0.88 | 0.91 |

| Pair | Mean ELF where the density is least |
| --- | --- |
| Cu–Se | 0.32 |
| Cu–Br | 0.19 |
| Cu–Cu | 0.20 |
| Rb–Br | 0.04 |
| Rb–Se | 0.04 |

Its maxima above 0.6 that lie over 0.45 Å from every nucleus mark bonding pairs, lone pairs, or the closed outer shell of an anion or a cation. One this close to a heavy atom can lie inside its core. In a void with almost no density the function is unreliable. Those over 0.5 Å beyond the nearest atom's covalent radius aren't listed. This is the highest beside each site.

| Nearest site | ELF | Fractional position | Distance (Å) | Next nearest | Its distance (Å) |
| --- | --- | --- | --- | --- | --- |
| Se2 | 0.93 | 0.000 0.143 0.000 | 0.91 | Cu8 | 2.91 |
| Se4 | 0.92 | 0.643 0.452 0.996 | 0.86 | Rb6 | 2.60 |
| Se1 | 0.92 | 0.000 0.762 0.862 | 0.84 | Rb11 | 2.50 |
| Se3 | 0.92 | 0.607 0.119 0.848 | 0.93 | Cu1 | 2.86 |
| Rb11 | 0.90 | 0.143 0.976 0.786 | 0.74 | Br9 | 2.96 |
| Rb6 | 0.90 | 0.393 0.262 0.071 | 0.75 | Br12 | 2.93 |
| Rb3 | 0.90 | 0.607 0.452 0.754 | 0.76 | Br3 | 2.93 |
| Rb5 | 0.90 | 0.964 0.881 0.103 | 0.77 | Br6 | 2.92 |
| Rb7 | 0.90 | 0.571 0.452 0.616 | 0.75 | Br4 | 3.02 |
| Rb8 | 0.90 | 0.500 0.405 0.308 | 0.76 | Br7 | 2.97 |
| Rb12 | 0.90 | 0.464 0.262 0.205 | 0.77 | Br1 | 2.98 |
| Rb4 | 0.90 | 0.000 0.929 0.411 | 0.76 | Br5 | 2.97 |
| Rb2 | 0.90 | 0.000 0.905 0.241 | 0.75 | Br1 | 2.98 |
| Rb1 | 0.90 | 0.036 0.810 0.513 | 0.78 | Br5 | 3.00 |
| Rb9 | 0.90 | 0.214 0.833 0.665 | 0.75 | Br10 | 3.00 |
| Rb10 | 0.90 | 0.393 0.310 0.464 | 0.77 | Br11 | 2.99 |
| Br3 | 0.89 | 0.964 0.452 0.799 | 0.84 | Rb3 | 2.82 |
| Br6 | 0.89 | 0.607 0.786 0.058 | 0.85 | Rb5 | 2.77 |
| Br12 | 0.88 | 0.786 0.333 0.134 | 0.84 | Rb12 | 2.60 |
| Br1 | 0.88 | 0.643 0.857 0.192 | 0.85 | Rb2 | 2.83 |
| Br7 | 0.88 | 0.821 0.310 0.268 | 0.85 | Rb8 | 2.68 |
| Br9 | 0.88 | 0.750 0.929 0.723 | 0.83 | Rb9 | 2.65 |
| Br11 | 0.88 | 0.893 0.357 0.540 | 0.84 | Rb7 | 2.68 |
| Br4 | 0.88 | 0.250 0.429 0.661 | 0.84 | Rb7 | 2.75 |
| Br8 | 0.88 | 0.857 0.333 0.384 | 0.83 | Rb8 | 2.66 |
| Br2 | 0.88 | 0.643 0.881 0.339 | 0.84 | Rb4 | 2.62 |
| Br5 | 0.88 | 0.679 0.881 0.451 | 0.83 | Rb4 | 2.64 |
| Br10 | 0.88 | 0.714 0.929 0.589 | 0.83 | Rb1 | 2.72 |

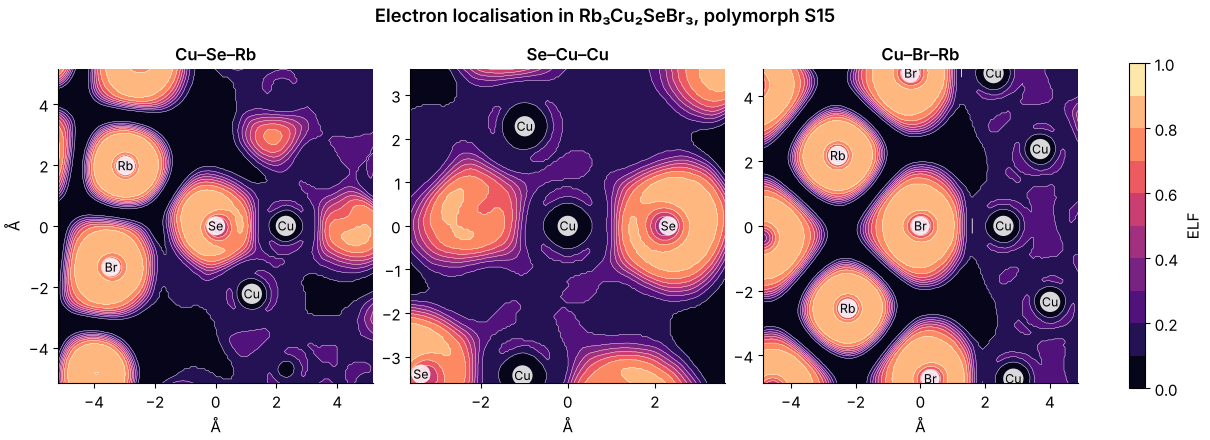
The electron localisation function of the valence electrons in planes through Cu–Se–Rb, Se–Cu–Cu and Cu–Br–Rb. Atoms within 0.35 Å of a plane are labelled, and values inside their cores mean nothing. Any specks or ragged edges where the density is low are numerical noise.

VASP averages an electron's electrostatic energy in the smooth density over a small sphere round each nucleus. Between atoms of one element, a lower energy tends to bind the core electrons more tightly. It isn't a core level, which also feels exchange and correlation, and the true shape of the atom's own shells inside its sphere. So calculated core levels can split by more or less. These are VASP's values in eV, with the atoms in order of atomic number.

```
 average (electrostatic) potential at core
       1 -63.0767       2 -63.0843       3 -63.2023       4 -63.1614       5 -63.0667
       6 -63.2808       7 -63.5201       8 -63.4534       9 -61.4076      10 -61.2932
      11 -61.5231      12 -61.3774      13 -68.5548      14 -68.5744      15 -68.6606
      16 -68.5889      17 -68.5857      18 -68.6228      19 -68.5738      20 -68.5799
      21 -68.6448      22 -68.6004      23 -68.5895      24 -68.5944      25 -59.8176
      26 -59.7994      27 -59.7770      28 -59.8081      29 -59.7406      30 -59.8936
      31 -59.8225      32 -59.8045      33 -59.8347      34 -59.8132      35 -59.9600
      36 -59.8037
```

| Site | Energy at the core (eV) | Below the element's mean (eV) | Madelung potential of the Bader charges (V) | Of the nominal charges (V) |
| --- | --- | --- | --- | --- |
| Rb1 | -59.818 | -0.01 | -6.27 | -8.64 |
| Rb2 | -59.799 | -0.02 | -6.20 | -8.73 |
| Rb3 | -59.777 | -0.05 | -6.35 | -8.63 |
| Rb4 | -59.808 | -0.01 | -6.24 | -8.68 |
| Rb5 | -59.741 | -0.08 | -6.19 | -8.83 |
| Rb6 | -59.894 | +0.07 | -5.96 | -8.58 |
| Rb7 | -59.822 | 0.00 | -6.28 | -8.61 |
| Rb8 | -59.804 | -0.02 | -6.22 | -8.71 |
| Rb9 | -59.835 | +0.01 | -6.29 | -8.59 |
| Rb10 | -59.813 | -0.01 | -6.26 | -8.66 |
| Rb11 | -59.960 | +0.14 | -6.15 | -8.27 |
| Rb12 | -59.804 | -0.02 | -6.17 | -8.75 |
| Cu1 | -63.077 | -0.15 | -3.36 | -3.28 |
| Cu2 | -63.084 | -0.15 | -3.12 | -3.62 |
| Cu3 | -63.202 | -0.03 | -1.21 | +1.48 |
| Cu4 | -63.161 | -0.07 | -1.21 | +0.91 |
| Cu5 | -63.067 | -0.16 | -0.79 | +1.98 |
| Cu6 | -63.281 | +0.05 | -0.68 | +1.87 |
| Cu7 | -63.520 | +0.29 | +0.16 | +3.52 |
| Cu8 | -63.453 | +0.22 | -0.78 | +1.24 |
| Se1 | -61.408 | +0.01 | +6.15 | +23.62 |
| Se2 | -61.293 | -0.11 | +5.67 | +22.02 |
| Se3 | -61.523 | +0.12 | +5.71 | +22.22 |
| Se4 | -61.377 | -0.02 | +5.86 | +22.79 |
| Br1 | -68.555 | -0.04 | +6.09 | +5.90 |
| Br2 | -68.574 | -0.02 | +6.06 | +5.96 |
| Br3 | -68.661 | +0.06 | +4.91 | +6.71 |
| Br4 | -68.589 | -0.01 | +5.97 | +6.06 |
| Br5 | -68.586 | -0.01 | +6.02 | +6.01 |
| Br6 | -68.623 | +0.03 | +5.09 | +6.49 |
| Br7 | -68.574 | -0.02 | +6.08 | +5.94 |
| Br8 | -68.580 | -0.02 | +6.03 | +5.98 |
| Br9 | -68.645 | +0.05 | +6.01 | +6.18 |
| Br10 | -68.600 | 0.00 | +6.00 | +6.06 |
| Br11 | -68.590 | -0.01 | +6.00 | +6.03 |
| Br12 | -68.594 | 0.00 | +6.16 | +5.96 |

The Madelung potentials are Ewald sums over point charges at the other nuclei. A higher one binds electrons more tightly, but it leaves out the atom's own charge and the shapes of its neighbours, so it need not follow small shifts. Their energy, E = ½ Σ qV, is -1.92 eV per atom with the Bader charges and -4.92 with the nominal ones.

## Powder patterns and thermal motion of polymorph S15

DFT here is VASP in r²SCAN+rVV10.

The phonons here are calculated in the learned interatomic potential that was used for the structure search.

A powder pattern is how a laboratory would recognise the phase. The lines' places follow from the cell by Bragg's law, λ = 2d sin θ, and their strengths from the structure factor F = Σ f·exp(−2π² g·U·g)·exp(2πi g·r), summed over the atoms. Here g is the reciprocal vector of length 1/d, r an atom's place, U its tensor of mean square displacements, and f its scattering strength. For X-rays f starts at the atomic number and falls with sin θ/λ, and for neutrons it's a fixed length, which doesn't grow with the atomic number. Both come from standard tables for neutral, natural atoms. The wavelength is set to λ = 1.5406 Å (copper Kα₁) throughout.

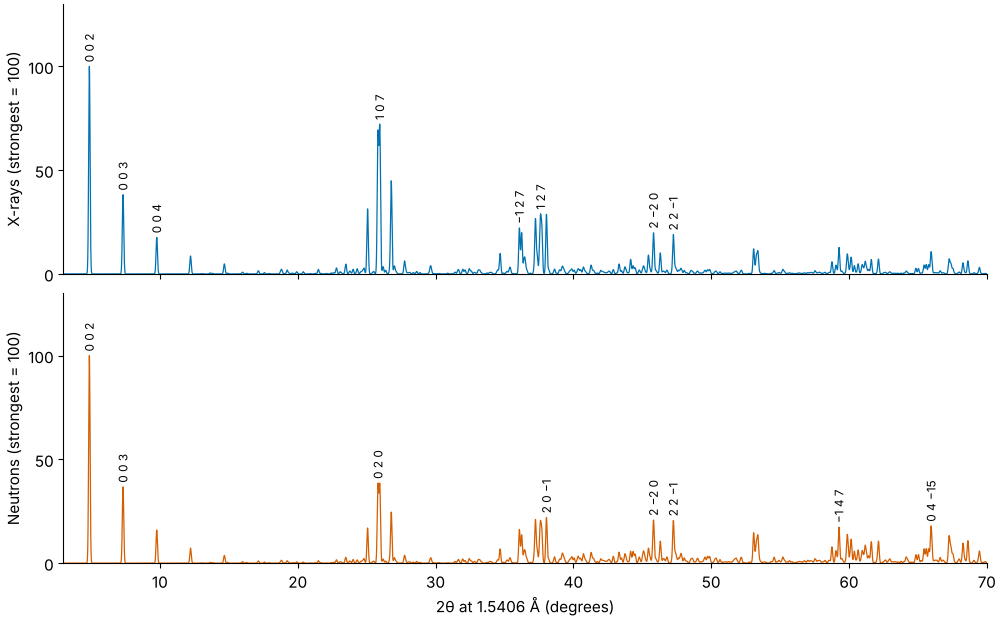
The calculated powder pattern of S15, for X-rays (top) and neutrons (bottom). Lines are given a full width of 0.12°, and some strong peaks are labelled, in the conventional cell of S15, by the reflection that adds the most at their top.

### Polymorph S15

DFT's static cell, in P1, has a = 4.731, b = 6.901 and c = 36.205 Å, with α = 91.0°, β = 91.9° and γ = 91.8°. No thermal expansion could be calculated for it, so that cell is used, and a warm sample's lines would shift.

Its harmonic phonons in the learned potential aren't all real as interpolated, so no thermal factors are applied, and the lines at high angles are too strong.

#### The strongest X-ray line, worked through

For 0 0 2, d = 18.0891 Å, so 2θ = 4.88° and sin θ/λ = 0.0276 per Å. Each element's sum is over its atoms in the calculated cell of 36, and holds their phases.

| Element | f (electrons) | Sum, real part | Imaginary part |
| --- | --- | --- | --- |
| Cu | 28.82 | 4.554 | −5.879 |
| Se | 33.77 | 1.981 | −2.537 |
| Br | 34.77 | −1.385 | 1.744 |
| Rb | 36.65 | −1.379 | 1.737 |

Adding f times each sum gives |F| = 164.3 electrons. The line's strength is |F|² times the number of equivalent reflections, 2, times the Lorentz and polarisation factor (1 + cos²2θ)/(sin²θ·cos θ) = 1099.9. Neutrons have the same form without the factor 1 + cos²2θ.

#### Lines

From 2θ = 3.1° to 70°, 173 distinct reflections reach 1% of the strongest for X-rays or for neutrons. These are the 150 strongest. Reflections that overlap are listed apart.

| h k l | d (Å) | 2θ (°) | Equivalents | X-ray F (electrons) | X-ray strength (strongest = 100) | Neutron F (fm) | Neutron strength (strongest = 100) |
| --- | --- | --- | --- | --- | --- | --- | --- |
| 0 0 2 | 18.0891 | 4.88 | 2 | 164.3 | 100.0 | 52.2 | 100.0 |
| 0 0 3 | 12.0594 | 7.32 | 2 | 152.5 | 38.2 | 47.4 | 36.8 |
| 0 0 4 | 9.0445 | 9.77 | 2 | 138.4 | 17.6 | 41.6 | 15.9 |
| 0 0 5 | 7.2356 | 12.22 | 2 | 121.7 | 8.7 | 35.0 | 7.2 |
| 0 0 6 | 6.0297 | 14.68 | 2 | 100.7 | 4.1 | 27.4 | 3.1 |
| 0 0 7 | 5.1683 | 17.14 | 2 | 72.5 | 1.5 | 18.7 | 1.1 |
| 1 0 −1 | 4.7072 | 18.84 | 2 | 87.6 | 1.9 | 21.2 | 1.1 |
| 1 0 −2 | 4.6117 | 19.23 | 2 | 90.0 | 1.9 | 21.6 | 1.1 |
| 1 0 4 | 4.1306 | 21.50 | 2 | 110.1 | 2.2 | 24.4 | 1.2 |
| 1 0 5 | 3.8957 | 22.81 | 2 | 133.4 | 2.9 | 30.5 | 1.6 |
| 1 1 −2 | 3.7875 | 23.47 | 2 | 91.2 | 1.3 | 25.1 | 1.0 |
| 1 0 −6 | 3.7836 | 23.49 | 2 | 148.7 | 3.4 | 32.5 | 1.7 |
| 1 −1 3 | 3.7408 | 23.77 | 2 | 91.5 | 1.2 | 23.7 | 0.9 |
| 1 1 −3 | 3.7018 | 24.02 | 2 | 123.4 | 2.2 | 33.6 | 1.8 |
| 1 0 6 | 3.6588 | 24.31 | 2 | 126.8 | 2.3 | 29.8 | 1.4 |
| 1 −1 4 | 3.6023 | 24.69 | 2 | 99.6 | 1.4 | 26.3 | 1.0 |
| 1 1 −4 | 3.5859 | 24.81 | 2 | 140.5 | 2.7 | 38.1 | 2.1 |
| 1 0 −7 | 3.5493 | 25.07 | 2 | 484.8 | 31.3 | 108.2 | 16.9 |
| 1 1 −5 | 3.4485 | 25.81 | 2 | 139.8 | 2.4 | 37.8 | 2.0 |
| 0 2 0 | 3.4483 | 25.82 | 2 | 671.8 | 56.6 | 149.8 | 30.7 |
| 0 2 −1 | 3.4389 | 25.89 | 2 | 373.9 | 17.4 | 83.6 | 9.5 |
| 1 0 7 | 3.4292 | 25.96 | 2 | 717.1 | 63.7 | 158.2 | 33.9 |
| 0 2 −2 | 3.3992 | 26.20 | 2 | 169.8 | 3.5 | 38.4 | 2.0 |
| 0 2 2 | 3.3756 | 26.38 | 2 | 121.4 | 1.8 | 27.4 | 1.0 |
| 1 0 −8 | 3.3252 | 26.79 | 2 | 618.1 | 44.3 | 137.9 | 24.2 |
| 0 2 3 | 3.2990 | 27.01 | 2 | 135.5 | 2.1 | 30.8 | 1.2 |
| 1 1 −6 | 3.2980 | 27.01 | 2 | 120.3 | 1.6 | 32.5 | 1.3 |
| 1 0 8 | 3.2125 | 27.75 | 2 | 235.8 | 6.0 | 55.2 | 3.6 |
| 0 2 4 | 3.2020 | 27.84 | 2 | 118.7 | 1.5 | 27.3 | 0.9 |
| 1 0 9 | 3.0111 | 29.64 | 2 | 167.2 | 2.6 | 39.6 | 1.7 |
| −1 2 2 | 2.7974 | 31.97 | 2 | 159.1 | 2.0 | 44.2 | 1.8 |
| 0 0 13 | 2.7829 | 32.14 | 2 | 147.3 | 1.7 | 33.1 | 1.0 |
| −1 2 3 | 2.7576 | 32.44 | 2 | 171.0 | 2.2 | 47.3 | 2.0 |
| −1 2 4 | 2.7042 | 33.10 | 2 | 152.3 | 1.7 | 42.8 | 1.6 |
| 1 1 10 | 2.5844 | 34.68 | 2 | 124.3 | 1.0 | 40.1 | 1.3 |
| 0 0 14 | 2.5842 | 34.69 | 2 | 357.8 | 8.5 | 82.5 | 5.3 |
| 1 1 −11 | 2.5474 | 35.20 | 2 | 130.5 | 1.1 | 41.1 | 1.3 |
| 1 2 5 | 2.5364 | 35.36 | 2 | 179.8 | 2.1 | 46.5 | 1.6 |
| 1 2 −6 | 2.5313 | 35.43 | 2 | 186.4 | 2.2 | 48.5 | 1.8 |
| −1 2 7 | 2.4871 | 36.08 | 2 | 601.0 | 22.0 | 148.8 | 16.1 |
| 1 −2 7 | 2.4763 | 36.25 | 2 | 565.5 | 19.3 | 135.1 | 13.2 |
| 1 2 6 | 2.4652 | 36.42 | 2 | 312.6 | 5.8 | 79.9 | 4.6 |
| 1 2 −7 | 2.4596 | 36.50 | 2 | 311.1 | 5.8 | 80.3 | 4.6 |
| 1 1 11 | 2.4520 | 36.62 | 2 | 173.1 | 1.8 | 55.6 | 2.2 |
| 1 1 −12 | 2.4174 | 37.16 | 2 | 168.8 | 1.6 | 53.6 | 2.0 |
| 0 0 15 | 2.4119 | 37.25 | 2 | 674.7 | 25.9 | 171.7 | 20.3 |
| −1 2 8 | 2.4041 | 37.38 | 2 | 372.1 | 7.8 | 88.0 | 5.3 |
| 1 −2 8 | 2.3930 | 37.56 | 2 | 409.2 | 9.4 | 102.7 | 7.2 |
| 1 2 7 | 2.3891 | 37.62 | 2 | 613.6 | 21.0 | 147.7 | 14.7 |
| 1 2 −8 | 2.3833 | 37.71 | 2 | 602.3 | 20.1 | 144.2 | 14.0 |
| 2 0 −1 | 2.3633 | 38.05 | 2 | 535.2 | 15.6 | 136.6 | 12.4 |
| 2 0 0 | 2.3630 | 38.05 | 2 | 481.4 | 12.6 | 116.7 | 9.0 |
| 1 1 12 | 2.3284 | 38.64 | 2 | 207.5 | 2.3 | 67.5 | 2.9 |
| 1 −2 9 | 2.3080 | 38.99 | 2 | 160.1 | 1.3 | 40.6 | 1.0 |
| 1 1 −13 | 2.2962 | 39.20 | 2 | 195.6 | 1.9 | 62.8 | 2.5 |
| 0 2 −12 | 2.2913 | 39.29 | 2 | 165.2 | 1.4 | 49.0 | 1.5 |
| 0 0 16 | 2.2611 | 39.84 | 2 | 156.2 | 1.2 | 46.9 | 1.3 |
| 2 −1 1 | 2.2496 | 40.05 | 2 | 133.8 | 0.9 | 45.4 | 1.2 |
| 2 −1 2 | 2.2330 | 40.36 | 2 | 142.9 | 1.0 | 47.4 | 1.3 |
| 1 1 13 | 2.2135 | 40.73 | 2 | 224.9 | 2.4 | 74.6 | 3.3 |
| 0 2 −13 | 2.1859 | 41.27 | 2 | 234.8 | 2.5 | 68.2 | 2.7 |
| 1 1 −14 | 2.1835 | 41.31 | 2 | 206.9 | 1.9 | 67.4 | 2.6 |
| −1 2 11 | 2.1503 | 41.98 | 2 | 166.6 | 1.2 | 54.5 | 1.6 |
| 1 1 14 | 2.1068 | 42.89 | 2 | 214.5 | 1.9 | 74.8 | 3.0 |
| 0 2 −14 | 2.0870 | 43.32 | 2 | 317.5 | 4.1 | 91.3 | 4.4 |
| 1 1 −15 | 2.0791 | 43.49 | 2 | 180.7 | 1.3 | 62.6 | 2.0 |
| −1 2 12 | 2.0684 | 43.73 | 2 | 211.2 | 1.8 | 67.5 | 2.4 |
| 0 2 14 | 2.0494 | 44.16 | 2 | 421.5 | 6.9 | 104.4 | 5.5 |
| 1 3 −1 | 2.0421 | 44.32 | 2 | 210.7 | 1.7 | 67.6 | 2.3 |
| 1 3 0 | 2.0417 | 44.33 | 2 | 187.8 | 1.4 | 64.1 | 2.1 |
| 1 3 −2 | 2.0360 | 44.46 | 2 | 180.4 | 1.2 | 59.7 | 1.8 |
| 1 3 1 | 2.0348 | 44.49 | 2 | 184.9 | 1.3 | 63.1 | 2.0 |
| 1 3 −3 | 2.0236 | 44.75 | 2 | 152.7 | 0.9 | 51.5 | 1.3 |
| 1 3 2 | 2.0217 | 44.79 | 2 | 164.7 | 1.0 | 57.3 | 1.6 |
| 1 1 15 | 2.0080 | 45.11 | 2 | 234.5 | 2.0 | 79.1 | 3.1 |
| 0 2 −15 | 1.9942 | 45.45 | 2 | 492.5 | 8.9 | 119.7 | 6.9 |
| −1 2 13 | 1.9891 | 45.57 | 2 | 222.1 | 1.8 | 71.2 | 2.4 |
| 1 1 −16 | 1.9824 | 45.73 | 2 | 182.3 | 1.2 | 61.1 | 1.8 |
| 2 −2 0 | 1.9791 | 45.81 | 2 | 594.6 | 12.7 | 159.9 | 12.2 |
| −2 2 1 | 1.9781 | 45.84 | 2 | 351.9 | 4.4 | 92.6 | 4.1 |
| −1 3 6 | 1.9768 | 45.87 | 2 | 158.5 | 0.9 | 55.3 | 1.5 |
| −2 2 2 | 1.9712 | 46.01 | 2 | 189.0 | 1.3 | 52.3 | 1.3 |
| 0 2 15 | 1.9591 | 46.31 | 2 | 519.5 | 9.4 | 143.2 | 9.6 |
| −1 3 7 | 1.9394 | 46.81 | 2 | 178.6 | 1.1 | 62.1 | 1.8 |
| 2 2 −1 | 1.9220 | 47.25 | 2 | 721.3 | 17.4 | 203.2 | 18.7 |
| 1 1 16 | 1.9166 | 47.40 | 2 | 214.2 | 1.5 | 74.0 | 2.5 |
| −1 2 14 | 1.9130 | 47.49 | 2 | 200.0 | 1.3 | 65.5 | 1.9 |
| 0 2 −16 | 1.9075 | 47.64 | 2 | 223.0 | 1.6 | 70.1 | 2.2 |
| 1 −3 8 | 1.9015 | 47.80 | 2 | 154.4 | 0.8 | 54.0 | 1.3 |
| 2 −2 5 | 1.9003 | 47.83 | 2 | 145.0 | 0.7 | 53.7 | 1.3 |
| −1 3 8 | 1.8987 | 47.87 | 2 | 171.6 | 1.0 | 61.0 | 1.6 |
| 0 2 16 | 1.8747 | 48.52 | 2 | 202.6 | 1.3 | 60.0 | 1.6 |
| 2 −2 6 | 1.8704 | 48.64 | 2 | 172.9 | 0.9 | 61.8 | 1.6 |
| 1 −3 9 | 1.8585 | 48.97 | 2 | 171.5 | 0.9 | 60.0 | 1.5 |
| −1 3 9 | 1.8556 | 49.05 | 2 | 170.1 | 0.9 | 60.7 | 1.6 |
| 2 −2 7 | 1.8372 | 49.58 | 2 | 190.1 | 1.1 | 66.2 | 1.8 |
| 1 1 17 | 1.8318 | 49.73 | 2 | 189.5 | 1.1 | 66.7 | 1.8 |
| 0 2 −17 | 1.8265 | 49.89 | 2 | 248.3 | 1.8 | 78.5 | 2.5 |
| 1 −3 10 | 1.8138 | 50.26 | 2 | 172.9 | 0.9 | 61.0 | 1.5 |
| −1 3 10 | 1.8107 | 50.35 | 2 | 163.2 | 0.8 | 58.0 | 1.4 |
| 2 −2 8 | 1.8012 | 50.64 | 2 | 190.1 | 1.0 | 65.0 | 1.7 |
| 1 −3 11 | 1.7678 | 51.66 | 2 | 161.7 | 0.7 | 57.5 | 1.3 |
| 2 −2 9 | 1.7630 | 51.82 | 2 | 171.8 | 0.8 | 58.1 | 1.3 |
| 1 1 18 | 1.7533 | 52.12 | 2 | 158.2 | 0.7 | 56.6 | 1.2 |
| 0 2 −18 | 1.7509 | 52.20 | 2 | 240.3 | 1.5 | 77.8 | 2.3 |
| 0 4 0 | 1.7242 | 53.07 | 2 | 486.3 | 6.1 | 138.4 | 7.1 |
| 0 4 −1 | 1.7238 | 53.09 | 2 | 446.9 | 5.1 | 125.3 | 5.8 |
| 2 0 −15 | 1.7178 | 53.28 | 2 | 535.6 | 7.3 | 148.0 | 8.1 |
| 2 0 14 | 1.7146 | 53.39 | 2 | 613.0 | 9.5 | 175.7 | 11.4 |
| 0 2 −19 | 1.6804 | 54.57 | 2 | 203.9 | 1.0 | 68.8 | 1.7 |
| 2 0 −16 | 1.6626 | 55.20 | 2 | 280.7 | 1.8 | 81.2 | 2.3 |
| 1 0 −22 | 1.5700 | 58.76 | 2 | 498.8 | 5.1 | 140.9 | 6.3 |
| 1 −4 7 | 1.5631 | 59.05 | 2 | 443.9 | 4.0 | 132.4 | 5.5 |
| 2 −2 14 | 1.5577 | 59.27 | 2 | 515.7 | 5.3 | 151.5 | 7.2 |
| −1 4 7 | 1.5577 | 59.28 | 2 | 603.0 | 7.3 | 177.5 | 9.9 |
| 2 2 13 | 1.5530 | 59.47 | 2 | 219.9 | 1.0 | 65.7 | 1.3 |
| −2 2 15 | 1.5437 | 59.87 | 2 | 624.9 | 7.6 | 187.9 | 10.9 |
| 1 −4 8 | 1.5420 | 59.94 | 2 | 417.5 | 3.4 | 119.9 | 4.4 |
| 1 4 6 | 1.5383 | 60.10 | 2 | 358.2 | 2.5 | 106.9 | 3.5 |
| 1 0 22 | 1.5367 | 60.17 | 2 | 564.4 | 6.2 | 168.5 | 8.7 |
| 2 2 −15 | 1.5316 | 60.39 | 2 | 452.5 | 3.9 | 135.1 | 5.5 |
| 1 4 −8 | 1.5252 | 60.67 | 2 | 497.0 | 4.7 | 140.4 | 6.0 |
| 1 4 7 | 1.5187 | 60.95 | 2 | 460.5 | 4.0 | 132.6 | 5.3 |
| 2 −2 15 | 1.5166 | 61.05 | 2 | 314.9 | 1.9 | 91.7 | 2.5 |
| 2 2 14 | 1.5138 | 61.17 | 2 | 536.9 | 5.4 | 158.9 | 7.5 |
| 3 0 6 | 1.5115 | 61.28 | 2 | 367.9 | 2.5 | 107.0 | 3.4 |
| 1 0 −23 | 1.5082 | 61.43 | 2 | 328.5 | 2.0 | 102.8 | 3.1 |
| 1 4 −9 | 1.5044 | 61.60 | 2 | 220.6 | 0.9 | 70.7 | 1.5 |
| 3 0 −8 | 1.5039 | 61.62 | 2 | 566.8 | 5.9 | 169.6 | 8.5 |
| 3 0 7 | 1.4926 | 62.14 | 2 | 457.4 | 3.8 | 136.7 | 5.4 |
| 2 2 −16 | 1.4926 | 62.14 | 2 | 413.0 | 3.1 | 123.0 | 4.4 |
| 1 2 21 | 1.4365 | 64.85 | 2 | 388.5 | 2.5 | 113.8 | 3.6 |
| 1 2 −22 | 1.4329 | 65.04 | 2 | 398.9 | 2.6 | 121.5 | 4.0 |
| −1 2 22 | 1.4249 | 65.45 | 2 | 484.9 | 3.8 | 145.1 | 5.7 |
| 0 4 14 | 1.4219 | 65.61 | 2 | 516.1 | 4.3 | 154.4 | 6.4 |
| 1 −2 22 | 1.4186 | 65.78 | 2 | 522.9 | 4.3 | 157.2 | 6.6 |
| 0 4 −15 | 1.4153 | 65.95 | 2 | 613.5 | 5.9 | 192.7 | 9.9 |
| 2 −4 0 | 1.4146 | 65.99 | 2 | 543.8 | 4.7 | 167.1 | 7.5 |
| 3 −2 6 | 1.4028 | 66.61 | 2 | 293.1 | 1.3 | 93.2 | 2.3 |
| −3 2 8 | 1.3910 | 67.25 | 2 | 602.1 | 5.5 | 192.6 | 9.7 |
| 0 4 15 | 1.3902 | 67.29 | 2 | 254.5 | 1.0 | 83.2 | 1.8 |
| 1 2 22 | 1.3892 | 67.35 | 2 | 412.2 | 2.6 | 129.5 | 4.4 |
| 3 −2 7 | 1.3881 | 67.41 | 2 | 465.9 | 3.3 | 140.2 | 5.1 |
| 1 2 −23 | 1.3858 | 67.54 | 2 | 397.4 | 2.4 | 120.9 | 3.8 |
| −1 2 23 | 1.3778 | 67.98 | 2 | 219.5 | 0.7 | 74.7 | 1.4 |
| 2 4 −1 | 1.3729 | 68.26 | 2 | 563.0 | 4.7 | 178.0 | 8.1 |
| 3 2 6 | 1.3666 | 68.62 | 2 | 418.7 | 2.5 | 122.1 | 3.8 |
| 3 2 −8 | 1.3664 | 68.63 | 2 | 483.6 | 3.4 | 154.9 | 6.1 |
| 3 2 7 | 1.3522 | 69.45 | 2 | 348.5 | 1.7 | 116.3 | 3.4 |
| 3 2 −9 | 1.3520 | 69.47 | 2 | 299.3 | 1.3 | 87.8 | 1.9 |

### Limits

Texture, absorption, anomalous scattering and diffuse scattering are left out. The peaks' angles have no error bar, since the learned potential's relaxed structure is too far from DFT's for their lines to be compared. No thermal factors or expansion could be calculated for S15, since too many of its interpolated phonons in the learned potential are imaginary.

## Optical properties of Rb3Cu2SeBr3 in polymorph S15

It is one ordered structure, in space group P1.

#### Set-up

The cell has 36 atoms, and these vectors in Å, which fix the axes x, y and z and all fractional coordinates: a₁ = (4.7308, -0.0638, 0.0014); a₂ = (-0.1242, 6.9001, 0.0315); a₃ = (-1.2510, -0.8333, 36.1743). The ground state is that of r²SCAN+rVV10 in VASP, at 600 eV on a 5×4×1 mesh, with 304 valence electrons.

```
       N       E                     dE             d eps       ncg     rms          rms(c)
DAV:   1    -0.547384567442E+03   -0.54738E+03   -0.94183E+01  5608   0.694E+01    0.561E+01
DAV:   2    -0.545480456446E+03    0.19041E+01   -0.11127E+02  5380   0.824E+01    0.513E+01
DAV:   3    -0.537250255414E+03    0.82302E+01   -0.36743E+01  5152   0.384E+01    0.164E+01
DAV:   4    -0.536098509468E+03    0.11517E+01   -0.91716E+00  5960   0.239E+01    0.140E+01
DAV:   5    -0.536410511742E+03   -0.31200E+00   -0.37004E+00  5416   0.134E+01    0.967E+00
DAV:   6    -0.536391850547E+03    0.18661E-01   -0.11265E+00  5360   0.984E+00    0.744E+00
DAV:   7    -0.536372759556E+03    0.19091E-01   -0.57032E-01  6880   0.285E+00    0.588E+00
DAV:   8    -0.536334875453E+03    0.37884E-01   -0.10753E-01  5744   0.332E+00    0.294E+00
DAV:   9    -0.536302214248E+03    0.32661E-01   -0.12690E-01  6112   0.393E+00    0.269E+00
DAV:  10    -0.536306146523E+03   -0.39323E-02   -0.66168E-02  5824   0.111E+00    0.101E+00
DAV:  11    -0.536306302290E+03   -0.15577E-03   -0.56935E-03  6952   0.248E-01    0.885E-01
DAV:  12    -0.536306889031E+03   -0.58674E-03   -0.76566E-04  5656   0.192E-01    0.106E+00
DAV:  13    -0.536303173266E+03    0.37158E-02   -0.40181E-03  5128   0.735E-01    0.787E-01
DAV:  14    -0.536301425614E+03    0.17477E-02   -0.47709E-03  5832   0.556E-01    0.461E-01
DAV:  15    -0.536301611630E+03   -0.18602E-03   -0.36301E-03  5800   0.230E-01    0.567E-01
DAV:  16    -0.536301603556E+03    0.80737E-05   -0.57081E-04  5704   0.117E-01    0.573E-01
DAV:  17    -0.536301581240E+03    0.22317E-04   -0.82903E-05  4424   0.599E-02    0.482E-01
DAV:  18    -0.536301419089E+03    0.16215E-03   -0.38693E-04  6104   0.129E-01    0.324E-01
DAV:  19    -0.536301409823E+03    0.92659E-05   -0.34287E-04  6504   0.127E-01    0.267E-01
DAV:  20    -0.536301412426E+03   -0.26024E-05   -0.58476E-05  4200   0.304E-02
   1 F= -.53630141E+03 E0= -.53630141E+03  d E =-.323741E-26
```

Its density was then held while many empty bands were found on other meshes. ε₂ is the sum of the squared dipoles of all the vertical transitions at each energy, broadened by Gaussians of 0.1 eV, since tetrahedra need too much memory in so large a cell. This treats electrons and holes as independent, so it has no excitons, no local fields and no transitions that need a phonon. These are the optical run's main settings.

```
ENCUT = 600
NBANDS = 479
ISMEAR = 0
SIGMA = 0.1
METAGGA = R2SCAN
LUSE_VDW = True
BPARAM = 11.95
CPARAM = 0.0093
ICHARG = 11
LOPTICS = True
OMEGAMAX = 120
NEDOS = 12001
CSHIFT = 1e-06
```

#### Convergence

Both meshes are moved off Γ by half a step, along each axis that has more than one point. A point that lies right on a light band's edge gives that edge too much weight. Here the edge isn't at Γ, so the mesh whose least direct gap is nearer the true one may overshoot, and the other fall short.

On the 6×4×1 mesh VASP's real part begins with the static tensor:

```
  frequency dependent      REAL DIELECTRIC FUNCTION (independent particle, no local field effects) density-density
     E(ev)        X           Y           Z
    0.000000    4.646836    4.672857    3.923633
```

On the 8×5×1 mesh VASP's real part begins with the static tensor:

```
  frequency dependent      REAL DIELECTRIC FUNCTION (independent particle, no local field effects) density-density
     E(ev)        X           Y           Z
    0.000000    4.793719    4.622019    3.922985
```

| Mesh | Distinct points | Bands | Complete to (eV) | Least direct gap (eV) | ε₁(0) along x | Along y | Along z | Mean |
| --- | --- | --- | --- | --- | --- | --- | --- | --- |
| 6×4×1 | 12 | 480 | 21.8 | 0.883 | 4.643 | 4.671 | 3.923 | 4.412 |
| 8×5×1 | 20 | 480 | 21.74 | 0.594 | 4.788 | 4.619 | 3.922 | 4.443 |

A run is complete up to its top band's lowest level, measured from the valence top. VASP rounds the number of bands up to suit its processors, so two meshes can have unlike numbers. The finer mesh is the one used from here on. As a check, the static limit was also summed directly from the dipoles at the mesh's points, as ε = 1 + (8π e²/V) Σ w r²/ΔE, where r² is the squared dipole as a mean over x, y and z, with e² = 14.400 eV Å, V = 1180.69 Å³ and w each point's weight with its spins. That gives 4.443, against 4.446 from VASP. Up to 19 eV, where both runs are complete, this sum is 4.260 on the coarser mesh and 4.290 on the finer. The table shows how this sum and the oscillator strengths build up with the transitions' energy.

| Up to (eV) | ε₁(0) so far | Electrons' worth of strength |
| --- | --- | --- |
| 1 | 1.220 | 0.13 |
| 2 | 1.565 | 0.84 |
| 3 | 2.028 | 3.30 |
| 4 | 2.328 | 6.39 |
| 5 | 2.538 | 10.00 |
| 6 | 2.745 | 15.39 |
| 7 | 3.010 | 25.08 |
| 8 | 3.322 | 40.03 |
| 10 | 3.683 | 65.52 |
| 12 | 3.931 | 90.00 |
| 14 | 4.028 | 103.87 |
| 16 | 4.146 | 127.15 |
| 18 | 4.229 | 147.51 |
| 20 | 4.329 | 177.95 |
| 22 | 4.392 | 201.42 |
| 24 | 4.415 | 212.03 |
| 26 | 4.426 | 217.79 |
| 28 | 4.434 | 222.29 |
| 30 | 4.439 | 225.93 |
| all | 4.443 | 229.50 |

A complete set of bands would give about the cell's 304 electrons, so 74 are missing, all in transitions above 21.74 eV. One electron's strength at the energy ΔE adds (4π e² ħ²/mV)/ΔE² = 1.17 eV²/ΔE² to the static permittivity. So the permittivity here is too low, by at most 74 × 1.17/21.74² = 0.18, and by less as far as those transitions lie higher.

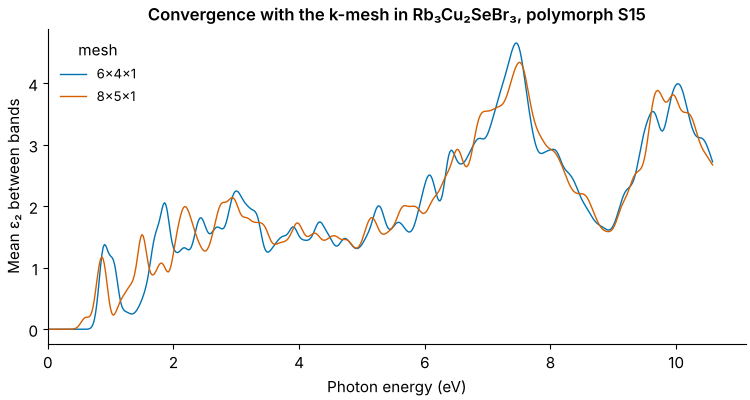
The mean ε₂ of transitions between bands on each k-mesh, as calculated, with no shift and no further smoothing.

#### The gap

The band edges were sought on the finer mesh and in a further run at the held density, at Γ and at the band edges' own points. These are VASP's levels in eV round the gap, where the edges and the least direct gap lie.

```
 k-point    14 :      -0.3125    0.3000    0.0000
  band No.  band energies     occupation
    151       1.0398      2.00000
    152       1.5005      1.99988
    153       2.8057      0.00000
    154       3.5918      0.00000
 k-point     3 :       0.0000    0.0000    0.0000
  band No.  band energies     occupation
    151       0.9923      2.00000
    152       1.2059      2.00000
    153       1.8992      0.00000
    154       2.8037      0.00000
 k-point     1 :       0.4375    0.5000    0.0000
  band No.  band energies     occupation
    151       1.1441      2.00000
    152       1.4688      2.00000
    153       2.0630      0.00000
    154       3.2638      0.00000
```

So r²SCAN+rVV10 has the valence top at (-0.312, 0.3, 0) and the conduction bottom at Γ, and its gap is 1.8992 − 1.5005 = 0.399 eV. The least direct gap is 0.594 eV, at (0.438, 0.5, 0).

A semilocal functional tends to make gaps too narrow, so the levels were calculated again in the hybrid HSE06. A gap needs fewer k-points than a spectrum does. It was run at 500 eV on a 4×3×1 mesh, with the band edges' own points added at no weight where the mesh lacks them. r²SCAN was run first with the same settings and no rVV10, to give the starting orbitals and a gap to compare with.

```
 k-point     7 :      -0.2500    0.3333    0.0000
  band No.  band energies     occupation
    151       1.0825      2.00000
    152       1.4831      2.00000
    153       2.9055      0.00000
    154       3.6745      0.00000
 k-point     1 :       0.0000    0.0000    0.0000
  band No.  band energies     occupation
    151       1.0317      2.00000
    152       1.2464      2.00000
    153       1.9504      0.00000
    154       2.8742      0.00000
```

Its gap is 1.9504 − 1.4831 = 0.467 eV, and its least direct gap among these few points 0.704 eV. The hybrid then took these settings and cycles.

```
ENCUT = 500
NBANDS = 168
GGA = PE
LHFCALC = True
HFSCREEN = 0.20787
PRECFOCK = Fast
```

```
       N       E                     dE             d eps       ncg     rms          rms(c)
DAV:   1    -0.160311495690E+03   -0.16031E+03   -0.43051E+00  3952   0.182E+01    0.172E+01
DAV:   2    -0.160419697954E+03   -0.10820E+00   -0.20856E+00  3344   0.839E+00    0.157E+01
DAV:   3    -0.160415823699E+03    0.38743E-02   -0.27513E-01  4056   0.259E+00    0.119E+01
DAV:   4    -0.160414379682E+03    0.14440E-02   -0.62916E-02  3680   0.972E-01    0.801E+00
DAV:   5    -0.160411625316E+03    0.27544E-02   -0.93622E-03  2832   0.499E-01    0.576E+00
DAV:   6    -0.160409896134E+03    0.17292E-02   -0.20031E-03  2096   0.274E-01    0.419E+00
DAV:   7    -0.160409034892E+03    0.86124E-03   -0.10287E-03  1600   0.168E-01    0.312E+00
DAV:   8    -0.160408598980E+03    0.43591E-03   -0.78837E-04  1544   0.150E-01    0.232E+00
DAV:   9    -0.160408402545E+03    0.19643E-03   -0.70120E-04  1536   0.139E-01
   1 F= -.16040840E+03 E0= -.16040840E+03  d E =-.155211E-16
```

These are its levels at every point that was run.

```
 k-point     1 :       0.0000    0.0000    0.0000
  band No.  band energies     occupation
    151       0.3581      2.00000
    152       0.6406      2.00000
    153       1.9538      0.00000
    154       3.0342      0.00000
 k-point     2 :       0.2500    0.0000    0.0000
  band No.  band energies     occupation
    151       0.1935      2.00000
    152       0.5352      2.00000
    153       3.0508      0.00000
    154       3.6775      0.00000
 k-point     3 :       0.5000    0.0000    0.0000
  band No.  band energies     occupation
    151      -0.1911      2.00000
    152       0.4295      2.00000
    153       3.4260      0.00000
    154       3.7398      0.00000
 k-point     4 :       0.0000    0.3333    0.0000
  band No.  band energies     occupation
    151       0.3013      2.00000
    152       0.5022      2.00000
    153       2.6528      0.00000
    154       3.5350      0.00000
 k-point     5 :       0.2500    0.3333    0.0000
  band No.  band energies     occupation
    151       0.2220      2.00000
    152       0.4688      2.00000
    153       2.8995      0.00000
    154       3.3936      0.00000
 k-point     6 :       0.5000    0.3333    0.0000
  band No.  band energies     occupation
    151       0.5371      2.00000
    152       0.7637      2.00000
    153       2.5064      0.00000
    154       3.5640      0.00000
 k-point     7 :      -0.2500    0.3333    0.0000
  band No.  band energies     occupation
    151       0.4650      2.00000
    152       0.8836      2.00000
    153       3.0432      0.00000
    154       3.9258      0.00000
 k-point     8 :       0.4000    0.5000    0.0000
  band No.  band energies     occupation
    151       0.5748      2.00000
    152       0.8749      2.00000
    153       2.2850      0.00000
    154       3.5442      0.00000
```

The valence top lies at (-0.25, 0.333, 0) and the conduction bottom at Γ, so the gap is 1.9538 − 0.8836 = 1.070 eV. Among these points the least direct gap is 1.313 eV, at Γ. At the same settings the hybrid thus changes the gap by +0.603 eV. Those settings, with no rVV10, a lower cutoff and fewer points, take the gap from r²SCAN+rVV10's 0.399 to 0.467 eV, which no error bar here covers. Against the gap of the spectrum's own bands, HSE06's lies 1.0702 − 0.3987 = 0.6715 eV higher. Moving all their empty levels up by that puts their least direct gap at 0.594 + 0.671 = 1.27 eV.

For an error bar both were run again on a 3×2×1 mesh. First r²SCAN, then HSE06:

```
 k-point     5 :       0.4000    0.5000    0.0000
  band No.  band energies     occupation
    151       1.1995      2.00000
    152       1.5006      2.00000
    153       2.2244      0.00000
    154       3.3723      0.00000
 k-point     1 :       0.0000    0.0000    0.0000
  band No.  band energies     occupation
    151       1.0567      2.00000
    152       1.2691      2.00000
    153       1.9750      0.00000
    154       2.8993      0.00000
```

```
 k-point     5 :       0.4000    0.5000    0.0000
  band No.  band energies     occupation
    151       0.5501      2.00000
    152       0.8494      2.00000
    153       2.2676      0.00000
    154       3.5196      0.00000
 k-point     1 :       0.0000    0.0000    0.0000
  band No.  band energies     occupation
    151       0.3285      2.00000
    152       0.6123      2.00000
    153       1.9375      0.00000
    154       3.0141      0.00000
```

Here the gaps are 1.9750 − 1.5006 = 0.474 eV and 1.9375 − 0.8494 = 1.088 eV, so the hybrid's change is +0.614 eV. HSE06's gaps on the two meshes differ by |1.0702 − 1.0881| = 0.0179 eV.

Heavy atoms' orbitals make up part of the band edges, so r²SCAN was also run with spinors and spin–orbit coupling, self-consistently on a 3×2×1 mesh with the band edges' own points added. These are the edges without the coupling, and then with it, where each level holds one electron.

```
 k-point     5 :       0.4000    0.5000    0.0000
  band No.  band energies     occupation
    151       0.6672      2.00000
    152       0.9680      2.00000
    153       1.6907      0.00000
    154       2.8391      0.00000
 k-point     1 :       0.0000    0.0000    0.0000
  band No.  band energies     occupation
    151       0.5241      2.00000
    152       0.7368      2.00000
    153       1.4414      0.00000
    154       2.3674      0.00000
```

```
 k-point     7 :       0.4000    0.5000    0.0000
  band No.  band energies     occupation
    301       0.6648      1.00000
    302       0.6809      1.00000
    303       0.9722      1.00000
    304       0.9780      1.00000
    305       1.6903      0.00000
    306       1.6970      0.00000
    307       2.8400      0.00000
    308       2.8452      0.00000
 k-point     1 :       0.0000    0.0000    0.0000
  band No.  band energies     occupation
    301       0.5334      1.00000
    302       0.5334      1.00000
    303       0.7443      1.00000
    304       0.7443      1.00000
    305       1.4448      0.00000
    306       1.4448      0.00000
    307       2.3712      0.00000
    308       2.3712      0.00000
```

The gap goes from 1.4414 − 0.9680 = 0.473 eV to 1.4448 − 0.9780 = 0.467 eV, a change of -0.007 eV. Added to HSE06's gap, that gives 1.06 eV. The spectrum below leaves the coupling out.

#### Which transitions are allowed

A transition's oscillator strength along an axis is f = ΔE |r|² / (ħ²/2m), with r the dipole between its two states, read from VASP's file WAVEDER. It is added up over degenerate levels, for one spin. ħ²/2m is 3.810 eV Å². Here and below, physical constants are CODATA's. V1 is the highest filled band and C1 the lowest empty one. Here a transition counts as allowed if f reaches 0.05 along some axis, as forbidden if it stays under 0.001, and as weak in between. These are the lowest at the points of the further run, among those from at most the 11 highest filled bands to at most the 7 lowest empty ones, with r²SCAN+rVV10's own energies.

At (0.438, 0.5, 0):

| ΔE (eV) | From | To | r² along x, y, z (Å²) | f along x | f along y | f along z | Kind |
| --- | --- | --- | --- | --- | --- | --- | --- |
| 0.594 | V1 (Cu d 62% and Se p 32%) | C1 (Cu d 40%, Cu p 26%, Se p 15% and Cu s 12%) | 1.1183, 0.9071, 0.0091 | 0.1744 | 0.1415 | 0.0014 | allowed |
| 0.919 | V2 (Cu d 60% and Se p 29%) | C1 (Cu d 40%, Cu p 26%, Se p 15% and Cu s 12%) | 0.3463, 1.4295, 0.1008 | 0.0835 | 0.3448 | 0.0243 | allowed |
| 1.487 | V3 (Cu d 67% and Se p 22%) | C1 (Cu d 40%, Cu p 26%, Se p 15% and Cu s 12%) | 0.4072, 6.5992, 0.0015 | 0.1589 | 2.5756 | 0.0006 | allowed |
| 1.759 | V4 (Cu d 74% and Se p 16%) | C1 (Cu d 40%, Cu p 26%, Se p 15% and Cu s 12%) | 0.5948, 0.9801, 0.0222 | 0.2746 | 0.4525 | 0.0102 | allowed |
| 1.795 | V1 (Cu d 62% and Se p 32%) | C2 (Cu d 39%, Se p 28%, Cu s 12% and Cu p 11%) | 0.0773, 0.2177, 0.0262 | 0.0364 | 0.1026 | 0.0124 | allowed |
| 1.877 | V5 (Cu d 77% and Se p 14%) | C1 (Cu d 40%, Cu p 26%, Se p 15% and Cu s 12%) | 0.5983, 0.6004, 0.0748 | 0.2948 | 0.2959 | 0.0368 | allowed |
| 1.959 | V6 (Cu d 71% and Se p 20%) | C1 (Cu d 40%, Cu p 26%, Se p 15% and Cu s 12%) | 0.0492, 0.0168, 0.0820 | 0.0253 | 0.0086 | 0.0421 | weak |
| 2.120 | V2 (Cu d 60% and Se p 29%) | C2 (Cu d 39%, Se p 28%, Cu s 12% and Cu p 11%) | 0.0540, 0.0262, 0.0063 | 0.0300 | 0.0146 | 0.0035 | weak |
| 2.122 | V1 (Cu d 62% and Se p 32%) | C3 (Cu s 30%, Se p 25%, Cu d 15% and Cu p 10%) | 0.4239, 1.1951, 0.0866 | 0.2361 | 0.6657 | 0.0482 | allowed |
| 2.146 | V7 (Cu d 92%) | C1 (Cu d 40%, Cu p 26%, Se p 15% and Cu s 12%) | 0.0340, 0.0117, 0.0000 | 0.0191 | 0.0066 | 0.0000 | weak |
| 2.197 | V8 (Cu d 93%) | C1 (Cu d 40%, Cu p 26%, Se p 15% and Cu s 12%) | 0.3306, 0.0596, 0.0123 | 0.1906 | 0.0344 | 0.0071 | allowed |
| 2.301 | V9 (Cu d 95%) | C1 (Cu d 40%, Cu p 26%, Se p 15% and Cu s 12%) | 0.1387, 0.0031, 0.0031 | 0.0838 | 0.0019 | 0.0019 | allowed |

At (0.4, 0.5, 0):

| ΔE (eV) | From | To | r² along x, y, z (Å²) | f along x | f along y | f along z | Kind |
| --- | --- | --- | --- | --- | --- | --- | --- |
| 0.712 | V1 (Cu d 63% and Se p 31%) | C1 (Cu d 39%, Cu p 27%, Se p 16% and Cu s 11%) | 1.0605, 0.6544, 0.0137 | 0.1981 | 0.1223 | 0.0026 | allowed |
| 1.014 | V2 (Cu d 60% and Se p 28%) | C1 (Cu d 39%, Cu p 27%, Se p 16% and Cu s 11%) | 0.2224, 1.0642, 0.1194 | 0.0592 | 0.2833 | 0.0318 | allowed |
| 1.553 | V3 (Cu d 68% and Se p 21%) | C1 (Cu d 39%, Cu p 27%, Se p 16% and Cu s 11%) | 0.3610, 5.4434, 0.0027 | 0.1472 | 2.2190 | 0.0011 | allowed |
| 1.853 | V1 (Cu d 63% and Se p 31%) | C2 (Cu d 38%, Se p 28%, Cu s 12% and Cu p 12%) | 0.0535, 0.1892, 0.0222 | 0.0260 | 0.0920 | 0.0108 | allowed |
| 1.854 | V4 (Cu d 75% and Se p 16%) | C1 (Cu d 39%, Cu p 27%, Se p 16% and Cu s 11%) | 0.4394, 0.7238, 0.0214 | 0.2138 | 0.3521 | 0.0104 | allowed |
| 1.985 | V5 (Cu d 76% and Se p 15%) | C1 (Cu d 39%, Cu p 27%, Se p 16% and Cu s 11%) | 0.2205, 0.6881, 0.1099 | 0.1149 | 0.3585 | 0.0573 | allowed |
| 2.045 | V6 (Cu d 73% and Se p 17%) | C1 (Cu d 39%, Cu p 27%, Se p 16% and Cu s 11%) | 0.0596, 0.1442, 0.0375 | 0.0320 | 0.0774 | 0.0202 | allowed |
| 2.156 | V2 (Cu d 60% and Se p 28%) | C2 (Cu d 38%, Se p 28%, Cu s 12% and Cu p 12%) | 0.0640, 0.0400, 0.0112 | 0.0362 | 0.0226 | 0.0064 | weak |
| 2.196 | V1 (Cu d 63% and Se p 31%) | C3 (Cu s 29%, Se p 26%, Cu d 16% and Cu p 11%) | 0.3069, 0.9185, 0.0770 | 0.1769 | 0.5295 | 0.0444 | allowed |
| 2.221 | V7 (Cu d 89%) | C1 (Cu d 39%, Cu p 27%, Se p 16% and Cu s 11%) | 0.0242, 0.0212, 0.0005 | 0.0141 | 0.0124 | 0.0003 | weak |
| 2.279 | V8 (Cu d 92%) | C1 (Cu d 39%, Cu p 27%, Se p 16% and Cu s 11%) | 0.2941, 0.0333, 0.0153 | 0.1759 | 0.0199 | 0.0092 | allowed |
| 2.380 | V9 (Cu d 95%) | C1 (Cu d 39%, Cu p 27%, Se p 16% and Cu s 11%) | 0.2160, 0.0035, 0.0045 | 0.1349 | 0.0022 | 0.0028 | allowed |

At Γ:

| ΔE (eV) | From | To | r² along x, y, z (Å²) | f along x | f along y | f along z | Kind |
| --- | --- | --- | --- | --- | --- | --- | --- |
| 0.693 | V1 (Cu d 63% and Se p 27%) | C1 (Cu d 40%, Cu p 30% and Se p 16%) | 3.1668, 1.4959, 0.0198 | 0.5763 | 0.2722 | 0.0036 | allowed |
| 0.907 | V2 (Cu d 69% and Se p 21%) | C1 (Cu d 40%, Cu p 30% and Se p 16%) | 4.5714, 0.0863, 0.0008 | 1.0881 | 0.0205 | 0.0002 | allowed |
| 1.122 | V3 (Cu d 66% and Se p 27%) | C1 (Cu d 40%, Cu p 30% and Se p 16%) | 0.2150, 0.0001, 0.0043 | 0.0633 | 0.0000 | 0.0013 | allowed |
| 1.307 | V4 (Cu d 67% and Se p 25%) | C1 (Cu d 40%, Cu p 30% and Se p 16%) | 0.8138, 0.5215, 0.0051 | 0.2792 | 0.1789 | 0.0017 | allowed |
| 1.399 | V5 (Cu d 73% and Se p 17%) | C1 (Cu d 40%, Cu p 30% and Se p 16%) | 2.1117, 0.1115, 0.3715 | 0.7757 | 0.0409 | 0.1365 | allowed |
| 1.513 | V6 (Cu d 77% and Se p 14%) | C1 (Cu d 40%, Cu p 30% and Se p 16%) | 0.6624, 0.0891, 0.0447 | 0.2630 | 0.0354 | 0.0178 | allowed |
| 1.598 | V1 (Cu d 63% and Se p 27%) | C2 (Cu d 38%, Se p 21%, Se s 15% and Cu s 14%) | 0.2806, 1.2463, 0.0116 | 0.1177 | 0.5227 | 0.0049 | allowed |
| 1.714 | V7 (Cu d 74% and Se p 16%) | C1 (Cu d 40%, Cu p 30% and Se p 16%) | 0.5538, 0.0336, 0.0587 | 0.2492 | 0.0151 | 0.0264 | allowed |
| 1.811 | V2 (Cu d 69% and Se p 21%) | C2 (Cu d 38%, Se p 21%, Se s 15% and Cu s 14%) | 0.0007, 0.0214, 0.0070 | 0.0003 | 0.0102 | 0.0033 | weak |
| 1.939 | V8 (Cu d 79% and Se p 14%) | C1 (Cu d 40%, Cu p 30% and Se p 16%) | 0.3000, 0.0002, 0.0215 | 0.1527 | 0.0001 | 0.0109 | allowed |
| 1.943 | V1 (Cu d 63% and Se p 27%) | C3 (Cu d 35%, Cu s 18%, Cu p 18% and Se s 14%) | 0.0010, 0.0045, 0.0041 | 0.0005 | 0.0023 | 0.0021 | weak |
| 2.006 | V9 (Cu d 77% and Se p 13%) | C1 (Cu d 40%, Cu p 30% and Se p 16%) | 0.0000, 0.7574, 0.3926 | 0.0000 | 0.3989 | 0.2068 | allowed |

The lowest transition, at (0.438, 0.5, 0), goes from Cu d 62% and Se p 32% to Cu d 40%, Cu p 26%, Se p 15% and Cu s 12%. It is allowed, with f = 0.174 along x.

#### The spectrum

These are rows of VASP's imaginary part, every 0.1 eV and then every 0.5, on the 8×5×1 mesh, from just under the gap, before any shift.

```
  frequency dependent IMAGINARY DIELECTRIC FUNCTION (independent particle, no local field effects) density-density
     E(ev)      X         Y         Z
    0.300000    0.000055    0.000045    0.000001
    0.400000    0.007046    0.005717    0.000057
    0.500000    0.125391    0.101619    0.001020
    0.600000    0.322258    0.247967    0.002524
    0.700000    0.602023    0.148506    0.002546
    0.800000    2.365454    0.388484    0.012963
    0.900000    2.552511    0.667917    0.032160
    1.000000    0.664377    0.332109    0.019846
    1.100000    0.493843    0.443590    0.037008
    1.200000    0.653588    0.846258    0.108301
    1.300000    0.821962    1.055165    0.170605
    1.400000    1.219490    1.591146    0.153196
    1.500000    2.140818    2.412108    0.187080
    1.600000    1.721189    1.167034    0.223958
    1.700000    1.240470    1.212599    0.273800
    1.800000    0.964018    1.963736    0.298167
    1.900000    0.926981    1.502887    0.381290
    2.000000    1.479533    1.509586    0.717787
    2.100000    1.917619    2.612035    0.866675
    2.200000    2.155495    2.960378    0.844567
    2.300000    1.740576    2.560458    0.862137
    2.400000    1.552336    1.757413    1.014376
    2.500000    1.385141    1.236182    1.226969
    2.600000    1.441679    1.346604    1.640673
    2.700000    2.307595    1.627520    1.798360
    2.800000    2.541230    1.833546    1.795899
    2.900000    1.923779    2.354645    1.967568
    3.000000    2.029702    2.216101    1.965047
    3.100000    1.946989    1.836674    1.748381
    3.200000    1.855898    1.704454    1.817527
    3.300000    1.696497    1.625357    1.863924
    3.400000    1.607776    1.655334    1.917045
    3.500000    1.445434    1.471619    1.760188
    3.600000    1.375349    1.258203    1.550459
    3.700000    1.408559    1.427737    1.422241
    3.800000    1.408750    1.526741    1.401013
    3.900000    1.611971    1.871878    1.392562
    4.000000    1.690935    2.036402    1.375338
    4.100000    1.508331    1.705087    1.403010
    4.200000    1.479345    1.629144    1.505616
    4.300000    1.478747    1.631593    1.433844
    4.400000    1.367499    1.526635    1.455599
    4.500000    1.306748    1.551101    1.684085
    4.600000    1.237158    1.520028    1.790882
    4.700000    1.224904    1.409859    1.723299
    4.800000    1.251491    1.398839    1.601780
    4.900000    1.178841    1.281408    1.500035
    5.000000    1.358930    1.298607    1.687100
    5.100000    1.619544    1.625024    2.011859
    5.200000    1.440060    1.782907    2.107445
    5.300000    1.365358    1.534126    1.829297
    5.400000    1.397671    1.537642    1.790395
    5.500000    1.420779    1.807864    1.809016
    5.600000    1.644623    2.085284    2.012135
    5.700000    1.855392    1.855321    2.327433
    5.800000    1.868333    1.856590    2.292420
    5.900000    1.770644    1.901869    2.163213
    6.000000    1.729798    1.796318    2.153348
    6.100000    1.872202    1.894290    2.426404
    6.200000    2.004697    2.023630    2.625169
    6.300000    2.351708    2.384520    2.530891
    6.400000    2.521703    2.623414    2.737176
    6.500000    2.465030    2.794522    3.449192
    6.600000    2.256132    2.734364    3.297501
    6.700000    2.537579    2.729077    2.842900
    6.800000    3.111682    3.213127    3.180178
    6.900000    3.399428    3.400179    3.701304
    7.000000    3.367009    3.420616    3.839788
    7.100000    3.337982    3.655824    3.753295
    7.200000    3.442000    3.787602    3.664018
    7.300000    3.796708    3.684756    3.897709
    7.400000    4.388403    3.751088    4.249591
    7.500000    4.289917    4.118427    4.636715
    7.600000    3.596696    4.067035    4.673744
    7.700000    3.244542    3.543608    3.943919
    7.800000    3.194470    3.172520    3.299872
    7.900000    3.020597    3.000686    3.094158
    8.000000    2.896211    2.859077    3.044609
    8.100000    2.687445    2.833569    2.981905
    8.200000    2.383973    2.719427    2.740994
    8.300000    2.178310    2.382295    2.500199
    8.400000    2.114109    2.123383    2.424557
    8.500000    2.159121    2.092215    2.395206
    8.600000    2.054802    2.058588    2.220955
    8.700000    1.823046    1.882807    1.895864
    8.800000    1.626439    1.703512    1.652226
    8.900000    1.617487    1.586163    1.575000
    9.000000    1.673740    1.665392    1.609949
    9.100000    1.759053    2.109981    1.881734
    9.200000    1.939954    2.399295    2.104030
    9.300000    2.203393    2.629395    2.420456
    9.400000    2.458958    2.754429    2.506668
    9.500000    2.709516    2.967584    2.747085
    9.600000    3.330522    3.597407    3.593792
    9.700000    3.741944    3.862685    4.053857
    9.800000    3.622105    3.590726    3.986040
    9.900000    3.778952    3.581553    3.899433
   10.000000    3.708531    3.834725    3.732123
   10.100000    3.420500    3.567575    3.657155
   10.200000    3.448528    3.497490    3.590581
   10.300000    3.312346    3.414195    3.160645
   10.400000    3.039592    3.042797    2.857711
   10.500000    2.778878    2.829189    2.801356
   11.000000    1.921652    1.891898    1.920795
   11.500000    1.370182    1.126911    1.245175
   12.000000    1.082453    1.015540    1.066824
   12.500000    1.154053    0.992613    1.079735
   13.000000    1.054091    0.931853    0.939060
   13.500000    1.046498    0.899156    0.871102
   14.000000    0.748947    0.763501    0.743716
   14.500000    0.745655    0.682589    0.780335
   15.000000    1.750347    1.927842    1.781586
   15.500000    2.280379    1.897062    1.758483
   16.000000    1.857238    1.665394    1.648604
   16.500000    1.357421    1.343672    1.248203
   17.000000    0.934615    0.861214    0.886606
   17.500000    0.761600    0.758771    0.753291
   18.000000    1.466605    1.605095    1.508795
   18.500000    1.851168    2.030930    2.014875
   19.000000    1.584456    1.576798    1.736829
   19.500000    1.121275    1.002113    1.092938
   20.000000    1.024878    0.945871    1.009756
   20.500000    1.363428    1.569074    1.365746
   21.000000    1.079905    0.948907    0.994561
   21.500000    0.731616    0.750548    0.755801
```

Every transition under 30 eV was moved up by the 0.671 eV that brings the gap to HSE06's, with its dipole kept, and ε₁ was found again. That takes the mean static permittivity from 4.44 to 3.93, with principal values from 3.60 to 4.13.

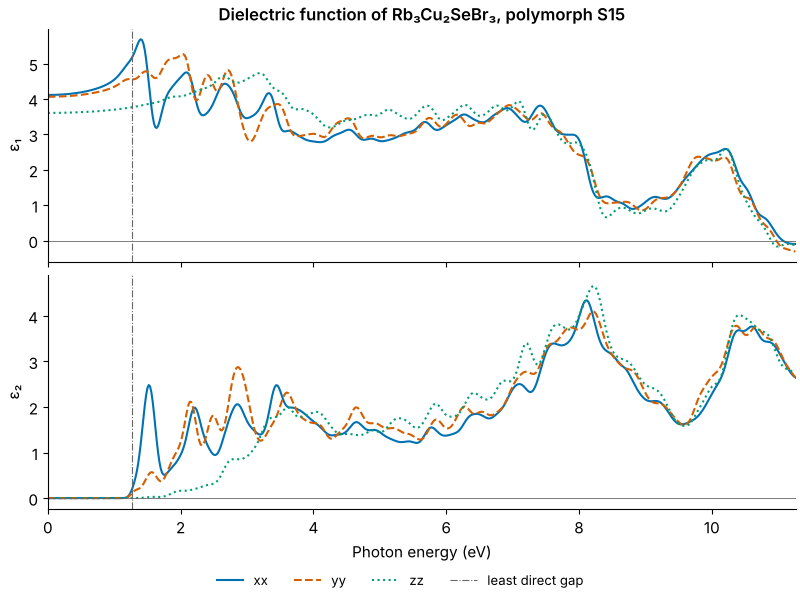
The real (top) and imaginary (bottom) diagonal parts of the dielectric tensor from independent transitions in r²SCAN+rVV10, moved up by 0.67 eV to HSE06's gap, smoothed by 0.05 eV.

The table gives the tensor that results, in the axes above, each value as a mean over 0.02 eV. The complex index is n + ik = √ε, the absorption coefficient is α = 4πk/λ, and the reflectance face on is |(√ε − 1)/(√ε + 1)|². In the table n, k and α are those of the mean of the tensor's diagonal, and R is the mean over its three principal polarisations.

| Energy (eV) | ε₁ xx | ε₁ yy | ε₁ zz | ε₁ xy | ε₁ xz | ε₁ yz | ε₂ xx | ε₂ yy | ε₂ zz | ε₂ xy | ε₂ xz | ε₂ yz | n | k | α (1/µm) | R (%) |
| --- | --- | --- | --- | --- | --- | --- | --- | --- | --- | --- | --- | --- | --- | --- | --- | --- |
| 0.0 | 4.12 | 4.06 | 3.61 | -0.03 | 0.04 | 0.02 | 0.00 | 0.00 | 0.00 | 0.00 | 0.00 | 0.00 | 1.982 | 0.000 | 0.00 | 10.8 |
| 0.3 | 4.14 | 4.08 | 3.62 | -0.03 | 0.04 | 0.02 | 0.00 | 0.00 | 0.00 | 0.00 | 0.00 | 0.00 | 1.987 | 0.000 | 0.00 | 10.9 |
| 0.4 | 4.16 | 4.10 | 3.62 | -0.03 | 0.04 | 0.02 | 0.00 | 0.00 | 0.00 | 0.00 | 0.00 | 0.00 | 1.990 | 0.000 | 0.00 | 10.9 |
| 0.5 | 4.19 | 4.12 | 3.63 | -0.03 | 0.04 | 0.02 | 0.00 | 0.00 | 0.00 | 0.00 | 0.00 | 0.00 | 1.995 | 0.000 | 0.00 | 11.0 |
| 0.6 | 4.23 | 4.14 | 3.64 | -0.03 | 0.04 | 0.02 | 0.00 | 0.00 | 0.00 | 0.00 | 0.00 | 0.00 | 2.001 | 0.000 | 0.00 | 11.1 |
| 0.7 | 4.27 | 4.18 | 3.65 | -0.03 | 0.04 | 0.02 | 0.00 | 0.00 | 0.00 | 0.00 | 0.00 | 0.00 | 2.008 | 0.000 | 0.00 | 11.2 |
| 0.8 | 4.34 | 4.22 | 3.66 | -0.03 | 0.03 | 0.02 | 0.00 | 0.00 | 0.00 | 0.00 | 0.00 | 0.00 | 2.018 | 0.000 | 0.00 | 11.4 |
| 0.9 | 4.42 | 4.27 | 3.68 | -0.02 | 0.03 | 0.02 | 0.00 | 0.00 | 0.00 | 0.00 | 0.00 | 0.00 | 2.031 | 0.000 | 0.00 | 11.5 |
| 1.0 | 4.54 | 4.34 | 3.70 | -0.02 | 0.03 | 0.02 | 0.00 | 0.00 | 0.00 | 0.00 | 0.00 | 0.00 | 2.048 | 0.000 | 0.00 | 11.8 |
| 1.1 | 4.73 | 4.46 | 3.72 | -0.03 | 0.02 | 0.02 | 0.00 | 0.00 | 0.00 | 0.00 | 0.00 | 0.00 | 2.075 | 0.000 | 0.00 | 12.2 |
| 1.2 | 5.01 | 4.59 | 3.75 | -0.02 | 0.02 | 0.01 | 0.00 | 0.00 | 0.00 | 0.00 | 0.00 | 0.00 | 2.109 | 0.000 | 0.00 | 12.7 |
| 1.3 | 5.23 | 4.53 | 3.78 | 0.22 | 0.03 | -0.02 | 0.35 | 0.24 | 0.00 | -0.12 | -0.03 | 0.02 | 2.124 | 0.046 | 0.61 | 12.9 |
| 1.4 | 5.90 | 4.70 | 3.82 | 0.41 | 0.03 | -0.05 | 1.05 | 0.19 | 0.00 | 0.22 | -0.05 | -0.01 | 2.194 | 0.094 | 1.34 | 13.9 |
| 1.5 | 4.98 | 4.83 | 3.86 | 0.05 | 0.09 | -0.06 | 2.76 | 0.50 | 0.02 | 0.67 | -0.05 | -0.07 | 2.150 | 0.254 | 3.86 | 14.5 |
| 1.6 | 2.95 | 4.53 | 3.88 | -0.46 | 0.06 | 0.02 | 1.93 | 0.60 | 0.03 | 0.37 | 0.03 | -0.12 | 1.959 | 0.218 | 3.53 | 11.9 |
| 1.7 | 3.49 | 4.73 | 3.94 | -0.30 | 0.00 | 0.04 | 0.44 | 0.28 | 0.02 | 0.05 | -0.01 | -0.05 | 2.014 | 0.061 | 1.05 | 11.3 |
| 1.8 | 4.19 | 5.13 | 4.03 | -0.17 | 0.02 | -0.01 | 0.57 | 0.58 | 0.05 | 0.09 | -0.07 | -0.06 | 2.111 | 0.095 | 1.73 | 12.8 |
| 1.9 | 4.40 | 5.15 | 4.08 | -0.17 | 0.07 | -0.03 | 0.70 | 0.93 | 0.13 | 0.31 | -0.09 | -0.13 | 2.136 | 0.138 | 2.66 | 13.3 |
| 2.0 | 4.61 | 5.23 | 4.07 | -0.63 | 0.11 | 0.06 | 0.93 | 1.13 | 0.17 | 0.33 | -0.05 | -0.21 | 2.160 | 0.172 | 3.50 | 13.8 |
| 2.1 | 4.87 | 5.27 | 4.12 | -0.77 | 0.06 | 0.17 | 1.35 | 2.05 | 0.16 | -0.27 | -0.02 | -0.16 | 2.197 | 0.270 | 5.76 | 14.7 |
| 2.2 | 4.24 | 3.82 | 4.19 | -0.25 | 0.04 | 0.19 | 2.19 | 2.05 | 0.19 | -0.47 | -0.12 | -0.07 | 2.053 | 0.360 | 8.02 | 13.6 |
| 2.3 | 3.46 | 4.17 | 4.27 | -0.13 | 0.17 | 0.13 | 1.61 | 0.98 | 0.24 | -0.20 | -0.17 | -0.05 | 2.006 | 0.235 | 5.48 | 12.1 |
| 2.4 | 3.60 | 4.83 | 4.32 | -0.22 | 0.25 | 0.11 | 1.16 | 1.43 | 0.29 | -0.20 | -0.11 | -0.11 | 2.075 | 0.232 | 5.64 | 12.8 |
| 2.5 | 3.88 | 4.29 | 4.43 | -0.11 | 0.33 | 0.24 | 0.90 | 1.99 | 0.30 | -0.26 | -0.08 | -0.18 | 2.066 | 0.257 | 6.52 | 13.0 |
| 2.6 | 4.39 | 4.23 | 4.65 | -0.16 | 0.46 | 0.37 | 1.06 | 1.33 | 0.45 | -0.14 | 0.09 | -0.05 | 2.115 | 0.224 | 5.90 | 13.3 |
| 2.7 | 4.44 | 4.97 | 4.64 | -0.15 | 0.32 | 0.35 | 1.62 | 1.83 | 0.80 | -0.29 | 0.34 | 0.11 | 2.188 | 0.324 | 8.86 | 14.8 |
| 2.8 | 4.19 | 4.50 | 4.45 | -0.06 | 0.10 | 0.17 | 2.02 | 2.83 | 0.86 | -0.19 | 0.32 | 0.17 | 2.140 | 0.445 | 12.62 | 15.2 |
| 2.9 | 3.58 | 3.49 | 4.47 | -0.05 | 0.04 | 0.20 | 2.07 | 2.90 | 0.85 | -0.22 | 0.22 | 0.00 | 2.019 | 0.481 | 14.13 | 14.2 |
| 3.0 | 3.43 | 2.80 | 4.57 | -0.06 | 0.07 | 0.35 | 1.65 | 2.35 | 0.90 | -0.11 | 0.17 | 0.11 | 1.943 | 0.420 | 12.78 | 12.7 |
| 3.1 | 3.53 | 2.82 | 4.67 | -0.13 | 0.09 | 0.25 | 1.50 | 1.52 | 1.07 | -0.11 | 0.28 | 0.26 | 1.948 | 0.349 | 10.97 | 11.7 |
| 3.2 | 3.73 | 3.36 | 4.77 | -0.24 | -0.11 | 0.22 | 1.35 | 1.19 | 1.32 | -0.11 | 0.25 | 0.22 | 2.014 | 0.320 | 10.37 | 12.3 |
| 3.3 | 4.22 | 3.76 | 4.57 | -0.40 | -0.08 | 0.16 | 1.58 | 1.42 | 1.74 | -0.27 | 0.03 | 0.39 | 2.081 | 0.380 | 12.69 | 13.6 |
| 3.4 | 4.03 | 3.81 | 4.28 | -0.24 | 0.17 | -0.08 | 2.51 | 1.65 | 1.77 | -0.70 | 0.04 | 0.19 | 2.066 | 0.479 | 16.50 | 14.3 |
| 3.5 | 3.07 | 3.92 | 4.23 | 0.21 | 0.09 | 0.24 | 2.39 | 2.01 | 1.81 | -0.54 | 0.31 | 0.08 | 2.002 | 0.517 | 18.33 | 14.0 |
| 3.6 | 3.12 | 3.38 | 4.00 | 0.18 | -0.05 | 0.20 | 1.95 | 2.43 | 2.05 | -0.37 | 0.19 | 0.39 | 1.951 | 0.549 | 20.03 | 13.5 |
| 3.7 | 3.06 | 2.92 | 3.67 | 0.21 | 0.08 | 0.03 | 2.00 | 2.06 | 1.86 | -0.24 | 0.23 | 0.36 | 1.869 | 0.528 | 19.82 | 12.3 |
| 3.8 | 2.95 | 2.96 | 3.75 | -0.02 | -0.08 | -0.01 | 1.93 | 1.78 | 1.76 | -0.28 | 0.41 | 0.37 | 1.859 | 0.490 | 18.88 | 11.8 |
| 3.9 | 2.83 | 3.00 | 3.68 | 0.14 | -0.27 | -0.11 | 1.81 | 1.69 | 1.83 | -0.53 | 0.27 | 0.28 | 1.843 | 0.482 | 19.04 | 11.6 |
| 4.0 | 2.80 | 3.03 | 3.59 | 0.38 | -0.29 | 0.00 | 1.69 | 1.64 | 1.89 | -0.42 | 0.16 | 0.25 | 1.834 | 0.474 | 19.21 | 11.5 |
| 4.1 | 2.77 | 2.96 | 3.36 | 0.43 | -0.29 | -0.10 | 1.57 | 1.65 | 1.89 | -0.32 | 0.06 | 0.38 | 1.804 | 0.472 | 19.63 | 11.0 |
| 4.2 | 2.81 | 2.91 | 3.19 | 0.54 | -0.29 | -0.22 | 1.41 | 1.37 | 1.70 | -0.14 | -0.02 | 0.25 | 1.774 | 0.421 | 17.91 | 10.0 |
| 4.3 | 2.98 | 3.24 | 3.20 | 0.38 | -0.22 | -0.13 | 1.37 | 1.27 | 1.51 | -0.01 | -0.15 | 0.21 | 1.813 | 0.382 | 16.63 | 10.0 |
| 4.4 | 3.02 | 3.37 | 3.32 | 0.40 | -0.08 | -0.17 | 1.40 | 1.48 | 1.38 | -0.06 | -0.17 | 0.27 | 1.840 | 0.385 | 17.17 | 10.5 |
| 4.5 | 3.14 | 3.47 | 3.41 | 0.44 | 0.00 | -0.23 | 1.44 | 1.58 | 1.42 | 0.05 | -0.12 | 0.25 | 1.869 | 0.396 | 18.08 | 10.9 |
| 4.6 | 3.11 | 3.40 | 3.42 | 0.37 | 0.06 | -0.29 | 1.67 | 2.00 | 1.39 | 0.19 | -0.04 | 0.21 | 1.874 | 0.450 | 20.98 | 11.5 |
| 4.7 | 2.85 | 2.89 | 3.48 | 0.23 | 0.00 | -0.32 | 1.65 | 1.96 | 1.38 | 0.15 | 0.06 | 0.15 | 1.812 | 0.459 | 21.85 | 10.9 |
| 4.8 | 2.85 | 2.90 | 3.57 | 0.30 | -0.08 | -0.37 | 1.48 | 1.63 | 1.42 | 0.13 | 0.04 | 0.07 | 1.812 | 0.417 | 20.29 | 10.4 |
| 4.9 | 2.89 | 2.98 | 3.53 | 0.26 | -0.11 | -0.30 | 1.51 | 1.66 | 1.51 | 0.26 | -0.03 | -0.04 | 1.822 | 0.428 | 21.25 | 10.5 |
| 5.0 | 2.79 | 2.90 | 3.55 | 0.14 | -0.02 | -0.26 | 1.46 | 1.61 | 1.42 | 0.27 | -0.08 | -0.02 | 1.803 | 0.415 | 21.03 | 10.2 |
| 5.1 | 2.83 | 2.96 | 3.72 | 0.14 | 0.01 | -0.30 | 1.34 | 1.51 | 1.52 | 0.25 | -0.02 | -0.07 | 1.824 | 0.399 | 20.65 | 10.3 |
| 5.2 | 2.88 | 2.98 | 3.67 | 0.06 | 0.00 | -0.21 | 1.28 | 1.56 | 1.72 | 0.30 | 0.00 | -0.22 | 1.830 | 0.415 | 21.85 | 10.5 |
| 5.3 | 2.96 | 2.93 | 3.53 | -0.02 | -0.01 | -0.03 | 1.22 | 1.47 | 1.76 | 0.27 | 0.03 | -0.15 | 1.818 | 0.409 | 21.95 | 10.3 |
| 5.4 | 3.06 | 3.02 | 3.44 | -0.08 | -0.05 | -0.03 | 1.25 | 1.42 | 1.72 | 0.23 | 0.05 | -0.02 | 1.826 | 0.400 | 21.90 | 10.4 |
| 5.5 | 3.08 | 3.03 | 3.45 | -0.13 | -0.14 | -0.11 | 1.23 | 1.37 | 1.56 | 0.17 | 0.01 | 0.02 | 1.825 | 0.381 | 21.21 | 10.2 |
| 5.6 | 3.26 | 3.18 | 3.69 | -0.12 | -0.11 | -0.16 | 1.19 | 1.26 | 1.54 | 0.09 | -0.11 | -0.01 | 1.872 | 0.355 | 20.13 | 10.6 |
| 5.7 | 3.40 | 3.46 | 3.84 | -0.10 | -0.03 | -0.18 | 1.47 | 1.37 | 1.76 | 0.09 | -0.12 | -0.07 | 1.931 | 0.397 | 22.96 | 11.7 |
| 5.8 | 3.14 | 3.46 | 3.73 | -0.14 | 0.01 | -0.14 | 1.58 | 1.72 | 2.09 | 0.04 | -0.12 | -0.10 | 1.914 | 0.469 | 27.60 | 12.1 |
| 5.9 | 3.12 | 3.17 | 3.38 | -0.09 | 0.06 | -0.15 | 1.39 | 1.71 | 2.04 | -0.02 | -0.07 | -0.12 | 1.854 | 0.462 | 27.65 | 11.3 |
| 6.0 | 3.27 | 3.28 | 3.44 | -0.05 | 0.02 | -0.07 | 1.36 | 1.49 | 1.79 | -0.01 | -0.03 | -0.16 | 1.871 | 0.414 | 25.18 | 11.1 |
| 6.1 | 3.37 | 3.53 | 3.59 | -0.08 | 0.03 | -0.05 | 1.41 | 1.59 | 1.79 | 0.00 | -0.07 | -0.11 | 1.915 | 0.417 | 25.76 | 11.7 |
| 6.2 | 3.52 | 3.59 | 3.76 | -0.05 | 0.03 | -0.05 | 1.46 | 1.91 | 1.84 | -0.08 | -0.03 | -0.12 | 1.954 | 0.445 | 27.97 | 12.4 |
| 6.3 | 3.59 | 3.26 | 3.88 | 0.04 | 0.00 | -0.02 | 1.74 | 2.06 | 2.12 | -0.06 | -0.09 | -0.09 | 1.957 | 0.504 | 32.19 | 13.0 |
| 6.4 | 3.43 | 3.24 | 3.65 | 0.05 | 0.10 | -0.06 | 1.85 | 1.81 | 2.35 | 0.05 | -0.10 | -0.10 | 1.927 | 0.520 | 33.71 | 12.8 |
| 6.5 | 3.35 | 3.36 | 3.50 | -0.07 | 0.10 | -0.04 | 1.86 | 1.91 | 2.24 | 0.06 | -0.04 | -0.11 | 1.917 | 0.522 | 34.40 | 12.7 |
| 6.6 | 3.34 | 3.28 | 3.58 | -0.06 | 0.09 | -0.03 | 1.75 | 1.86 | 2.15 | -0.06 | -0.04 | -0.14 | 1.911 | 0.502 | 33.61 | 12.4 |
| 6.7 | 3.53 | 3.48 | 3.78 | 0.03 | 0.12 | 0.02 | 1.76 | 1.80 | 2.20 | -0.05 | -0.04 | -0.15 | 1.959 | 0.491 | 33.33 | 12.9 |
| 6.8 | 3.63 | 3.62 | 3.83 | 0.00 | 0.17 | 0.08 | 1.90 | 1.92 | 2.52 | 0.00 | 0.02 | -0.13 | 1.994 | 0.530 | 36.51 | 13.7 |
| 6.9 | 3.78 | 3.82 | 3.63 | 0.00 | 0.12 | 0.13 | 2.09 | 2.09 | 2.59 | -0.02 | 0.07 | -0.05 | 2.015 | 0.561 | 39.20 | 14.3 |
| 7.0 | 3.68 | 3.82 | 3.78 | 0.00 | 0.11 | 0.07 | 2.42 | 2.48 | 2.54 | -0.02 | 0.06 | 0.07 | 2.033 | 0.610 | 43.30 | 15.0 |
| 7.1 | 3.46 | 3.66 | 4.04 | -0.02 | 0.12 | -0.06 | 2.54 | 2.68 | 2.95 | -0.05 | 0.10 | 0.04 | 2.040 | 0.667 | 48.00 | 15.7 |
| 7.2 | 3.30 | 3.46 | 3.51 | 0.04 | 0.07 | -0.08 | 2.40 | 2.81 | 3.55 | -0.15 | 0.12 | -0.06 | 1.990 | 0.734 | 53.58 | 16.0 |
| 7.3 | 3.58 | 3.37 | 3.01 | 0.22 | 0.07 | 0.01 | 2.28 | 2.70 | 3.07 | -0.06 | 0.08 | -0.10 | 1.948 | 0.688 | 50.94 | 15.1 |
| 7.4 | 3.87 | 3.64 | 3.43 | 0.18 | 0.11 | -0.02 | 2.69 | 2.83 | 2.86 | 0.11 | 0.14 | -0.05 | 2.030 | 0.688 | 51.62 | 15.9 |
| 7.5 | 3.70 | 3.52 | 3.65 | 0.07 | 0.03 | 0.00 | 3.22 | 3.32 | 3.35 | 0.15 | 0.21 | -0.14 | 2.064 | 0.799 | 60.76 | 17.7 |
| 7.6 | 3.26 | 3.17 | 3.32 | 0.02 | -0.06 | 0.05 | 3.43 | 3.40 | 3.79 | 0.13 | 0.14 | -0.07 | 2.007 | 0.881 | 67.88 | 18.2 |
| 7.7 | 3.02 | 3.11 | 2.91 | -0.03 | -0.05 | 0.02 | 3.35 | 3.49 | 3.83 | 0.12 | 0.12 | -0.15 | 1.959 | 0.907 | 70.80 | 18.2 |
| 7.8 | 2.99 | 2.90 | 2.72 | -0.01 | -0.07 | 0.18 | 3.37 | 3.72 | 3.71 | 0.09 | 0.06 | -0.13 | 1.933 | 0.931 | 73.61 | 18.4 |
| 7.9 | 3.00 | 2.54 | 2.77 | -0.06 | 0.02 | 0.17 | 3.51 | 3.76 | 3.70 | 0.14 | 0.03 | -0.01 | 1.918 | 0.953 | 76.27 | 18.6 |
| 8.0 | 2.94 | 2.41 | 2.77 | -0.10 | 0.04 | 0.16 | 3.96 | 3.67 | 3.99 | 0.04 | 0.12 | 0.02 | 1.928 | 1.005 | 81.49 | 19.5 |
| 8.1 | 2.24 | 2.38 | 2.51 | -0.06 | -0.03 | 0.14 | 4.45 | 3.83 | 4.35 | 0.12 | 0.15 | 0.08 | 1.899 | 1.109 | 91.09 | 21.1 |
| 8.2 | 1.34 | 1.93 | 1.93 | -0.23 | -0.08 | 0.12 | 4.09 | 4.18 | 4.72 | 0.04 | 0.11 | 0.12 | 1.788 | 1.211 | 100.61 | 22.6 |
| 8.3 | 1.17 | 1.24 | 0.98 | -0.11 | -0.06 | 0.05 | 3.46 | 3.92 | 4.51 | -0.11 | 0.08 | 0.19 | 1.620 | 1.224 | 102.93 | 22.4 |
| 8.4 | 1.27 | 1.03 | 0.59 | -0.09 | -0.06 | -0.06 | 3.22 | 3.41 | 3.72 | -0.05 | 0.10 | 0.13 | 1.508 | 1.144 | 97.41 | 20.7 |
| 8.5 | 1.18 | 1.07 | 0.77 | -0.08 | -0.10 | -0.01 | 3.17 | 3.13 | 3.20 | -0.14 | 0.10 | 0.06 | 1.471 | 1.076 | 92.71 | 19.0 |
| 8.6 | 1.08 | 1.07 | 0.94 | 0.05 | -0.13 | -0.01 | 2.95 | 2.96 | 3.07 | -0.15 | 0.05 | 0.12 | 1.449 | 1.034 | 90.15 | 18.0 |
| 8.7 | 1.01 | 1.11 | 0.93 | 0.11 | -0.09 | -0.09 | 2.87 | 2.83 | 3.04 | -0.02 | 0.00 | 0.11 | 1.432 | 1.017 | 89.72 | 17.6 |
| 8.8 | 0.86 | 1.04 | 0.80 | 0.03 | -0.06 | -0.09 | 2.59 | 2.83 | 2.93 | 0.04 | 0.02 | 0.06 | 1.383 | 1.005 | 89.68 | 17.3 |
| 8.9 | 0.94 | 0.85 | 0.75 | -0.03 | -0.09 | -0.11 | 2.32 | 2.63 | 2.66 | 0.02 | 0.04 | 0.05 | 1.327 | 0.957 | 86.30 | 16.2 |
| 9.0 | 1.09 | 0.86 | 0.85 | -0.03 | -0.10 | -0.11 | 2.15 | 2.29 | 2.47 | -0.02 | 0.00 | 0.00 | 1.308 | 0.881 | 80.35 | 14.3 |
| 9.1 | 1.24 | 1.07 | 0.93 | -0.01 | -0.08 | -0.09 | 2.12 | 2.09 | 2.43 | -0.04 | -0.03 | -0.02 | 1.330 | 0.831 | 76.69 | 13.1 |
| 9.2 | 1.23 | 1.21 | 0.87 | 0.02 | -0.02 | -0.06 | 2.15 | 2.09 | 2.36 | -0.03 | -0.02 | -0.02 | 1.335 | 0.823 | 76.76 | 13.0 |
| 9.3 | 1.16 | 1.20 | 0.80 | 0.05 | -0.04 | -0.06 | 1.99 | 2.02 | 2.13 | -0.01 | 0.03 | -0.01 | 1.296 | 0.791 | 74.60 | 12.2 |
| 9.4 | 1.25 | 1.27 | 0.93 | 0.03 | -0.07 | -0.06 | 1.76 | 1.84 | 1.81 | 0.04 | 0.02 | 0.00 | 1.282 | 0.703 | 66.97 | 10.2 |
| 9.5 | 1.50 | 1.48 | 1.23 | -0.01 | -0.08 | -0.08 | 1.61 | 1.66 | 1.62 | 0.04 | 0.00 | -0.01 | 1.334 | 0.611 | 58.85 | 8.4 |
| 9.6 | 1.76 | 1.83 | 1.56 | -0.03 | -0.06 | -0.08 | 1.63 | 1.58 | 1.56 | 0.03 | -0.03 | -0.03 | 1.423 | 0.559 | 54.34 | 8.0 |
| 9.7 | 1.96 | 2.27 | 1.95 | -0.04 | -0.05 | -0.07 | 1.69 | 1.77 | 1.67 | 0.00 | -0.01 | -0.05 | 1.539 | 0.556 | 54.62 | 8.9 |
| 9.8 | 2.18 | 2.39 | 2.14 | -0.04 | -0.07 | -0.06 | 1.80 | 2.23 | 1.95 | 0.01 | -0.03 | -0.05 | 1.618 | 0.616 | 61.21 | 10.5 |
| 9.9 | 2.37 | 2.33 | 2.28 | -0.06 | -0.05 | -0.06 | 2.01 | 2.46 | 2.19 | -0.05 | -0.06 | -0.05 | 1.665 | 0.667 | 66.91 | 11.7 |
| 10.0 | 2.47 | 2.28 | 2.25 | 0.02 | 0.01 | -0.07 | 2.29 | 2.69 | 2.48 | -0.06 | -0.05 | -0.08 | 1.694 | 0.734 | 74.39 | 13.1 |
| 10.1 | 2.48 | 2.26 | 2.31 | 0.00 | 0.01 | -0.04 | 2.52 | 2.78 | 2.51 | 0.01 | -0.01 | -0.11 | 1.712 | 0.760 | 77.79 | 13.7 |
| 10.2 | 2.63 | 2.42 | 2.68 | -0.06 | 0.02 | -0.01 | 2.85 | 3.13 | 2.95 | 0.02 | 0.01 | -0.10 | 1.805 | 0.824 | 85.16 | 15.5 |
| 10.3 | 2.45 | 2.08 | 2.40 | -0.10 | -0.03 | 0.03 | 3.50 | 3.74 | 3.80 | -0.07 | 0.06 | -0.09 | 1.824 | 1.009 | 105.35 | 18.9 |
| 10.4 | 1.80 | 1.43 | 1.65 | -0.01 | -0.08 | 0.03 | 3.73 | 3.81 | 4.07 | -0.15 | 0.01 | -0.05 | 1.706 | 1.134 | 119.49 | 20.7 |
| 10.5 | 1.54 | 1.19 | 1.17 | 0.07 | -0.06 | 0.01 | 3.63 | 3.52 | 3.95 | -0.06 | -0.04 | -0.05 | 1.616 | 1.145 | 121.85 | 20.7 |
| 10.6 | 1.20 | 1.19 | 0.82 | 0.01 | -0.02 | 0.01 | 3.84 | 3.70 | 3.87 | -0.03 | -0.03 | -0.08 | 1.584 | 1.200 | 128.93 | 22.0 |
| 10.7 | 0.71 | 0.66 | 0.56 | 0.02 | -0.04 | 0.06 | 3.59 | 3.77 | 3.68 | -0.09 | -0.01 | -0.06 | 1.480 | 1.243 | 134.79 | 23.1 |
| 10.8 | 0.66 | 0.44 | 0.36 | 0.11 | -0.03 | 0.06 | 3.42 | 3.52 | 3.66 | -0.07 | -0.04 | -0.04 | 1.424 | 1.240 | 135.75 | 23.2 |
| 10.9 | 0.41 | 0.25 | -0.05 | 0.10 | 0.00 | 0.06 | 3.44 | 3.50 | 3.49 | 0.02 | -0.03 | -0.01 | 1.358 | 1.280 | 141.44 | 24.6 |
| 11.0 | 0.11 | -0.12 | -0.21 | 0.04 | -0.01 | 0.03 | 3.23 | 3.32 | 3.03 | 0.06 | -0.02 | 0.02 | 1.250 | 1.278 | 142.52 | 25.4 |
| 11.1 | -0.05 | -0.23 | -0.09 | -0.03 | 0.00 | -0.01 | 2.96 | 2.96 | 2.84 | 0.03 | -0.01 | -0.01 | 1.183 | 1.234 | 138.81 | 24.7 |
| 11.2 | -0.10 | -0.29 | -0.11 | -0.02 | -0.02 | 0.02 | 2.72 | 2.77 | 2.79 | -0.05 | 0.00 | -0.02 | 1.140 | 1.210 | 137.33 | 24.6 |
| 11.5 | -0.23 | -0.36 | -0.55 | 0.08 | -0.04 | 0.02 | 2.31 | 2.57 | 2.54 | 0.01 | -0.02 | -0.03 | 1.031 | 1.200 | 139.88 | 25.9 |
| 12.0 | -0.03 | -0.34 | -0.28 | 0.03 | 0.01 | 0.03 | 1.45 | 1.29 | 1.31 | 0.04 | -0.01 | 0.03 | 0.757 | 0.890 | 108.30 | 22.2 |
| 12.5 | 0.27 | 0.30 | 0.20 | -0.02 | 0.00 | 0.02 | 1.10 | 0.98 | 1.02 | -0.02 | -0.02 | -0.01 | 0.813 | 0.636 | 80.53 | 11.9 |
| 13.0 | 0.63 | 0.46 | 0.46 | 0.00 | 0.00 | 0.01 | 1.07 | 1.10 | 1.01 | 0.03 | 0.00 | 0.00 | 0.921 | 0.576 | 75.91 | 8.5 |
| 13.5 | 0.64 | 0.65 | 0.54 | 0.00 | 0.00 | 0.02 | 1.13 | 0.93 | 0.96 | 0.04 | 0.00 | 0.00 | 0.946 | 0.533 | 72.91 | 7.1 |
| 14.0 | 0.75 | 0.70 | 0.64 | 0.00 | 0.01 | 0.02 | 1.07 | 0.99 | 0.93 | 0.02 | 0.01 | 0.01 | 0.977 | 0.510 | 72.36 | 6.3 |
| 14.5 | 0.77 | 0.83 | 0.81 | -0.06 | -0.01 | 0.00 | 0.83 | 0.81 | 0.77 | 0.01 | 0.01 | 0.00 | 0.985 | 0.407 | 59.81 | 4.1 |
| 15.0 | 1.18 | 1.18 | 1.21 | -0.03 | -0.02 | 0.01 | 0.74 | 0.71 | 0.74 | -0.01 | 0.01 | 0.02 | 1.138 | 0.321 | 48.81 | 2.6 |
| 15.5 | 1.92 | 1.88 | 1.72 | 0.07 | -0.01 | -0.02 | 1.29 | 1.49 | 1.51 | -0.10 | 0.03 | 0.03 | 1.444 | 0.495 | 77.73 | 7.2 |
| 16.0 | 1.31 | 1.03 | 0.95 | 0.07 | -0.02 | -0.04 | 2.19 | 1.86 | 1.92 | 0.04 | 0.01 | -0.02 | 1.298 | 0.766 | 124.30 | 11.6 |
| 16.5 | 0.66 | 0.63 | 0.73 | 0.05 | 0.00 | 0.01 | 1.86 | 1.63 | 1.49 | 0.07 | -0.01 | 0.00 | 1.111 | 0.748 | 125.03 | 11.4 |
| 17.0 | 0.20 | 0.36 | 0.35 | -0.03 | -0.02 | 0.02 | 1.52 | 1.54 | 1.39 | 0.03 | -0.02 | -0.02 | 0.954 | 0.778 | 134.06 | 13.8 |
| 17.5 | 0.30 | 0.34 | 0.41 | -0.02 | -0.02 | 0.00 | 0.92 | 0.93 | 0.85 | 0.02 | -0.02 | 0.01 | 0.811 | 0.557 | 98.83 | 9.7 |
| 18.0 | 0.69 | 0.81 | 0.81 | 0.01 | 0.00 | 0.01 | 0.80 | 0.77 | 0.73 | 0.02 | -0.01 | 0.00 | 0.964 | 0.397 | 72.47 | 4.0 |
| 18.5 | 1.16 | 1.31 | 1.29 | -0.03 | 0.01 | -0.01 | 1.10 | 1.26 | 1.27 | -0.03 | 0.00 | 0.01 | 1.224 | 0.494 | 92.68 | 5.7 |
| 19.0 | 0.85 | 0.97 | 1.06 | -0.01 | 0.03 | 0.00 | 1.88 | 1.85 | 1.94 | 0.02 | -0.01 | 0.00 | 1.242 | 0.761 | 146.56 | 11.4 |
| 19.5 | 0.26 | 0.18 | 0.33 | 0.02 | 0.01 | -0.01 | 1.67 | 1.68 | 1.80 | -0.02 | -0.01 | 0.00 | 0.998 | 0.859 | 169.81 | 15.6 |
| 20.0 | -0.05 | -0.33 | -0.23 | 0.03 | 0.00 | -0.01 | 1.33 | 1.40 | 1.38 | 0.01 | 0.00 | 0.00 | 0.769 | 0.891 | 180.63 | 21.6 |
| 20.5 | 0.26 | 0.29 | 0.19 | 0.01 | -0.01 | 0.01 | 0.95 | 0.81 | 0.89 | 0.01 | 0.00 | 0.00 | 0.762 | 0.580 | 120.58 | 11.4 |
| 21.0 | 0.41 | 0.42 | 0.40 | 0.00 | -0.02 | -0.01 | 1.15 | 1.45 | 1.01 | 0.01 | -0.01 | -0.02 | 0.917 | 0.657 | 139.91 | 10.7 |
| 21.5 | -0.20 | -0.35 | -0.22 | -0.02 | 0.01 | 0.00 | 1.46 | 1.18 | 1.26 | 0.03 | 0.00 | -0.01 | 0.730 | 0.889 | 193.76 | 23.0 |
| 22.0 | -0.12 | -0.12 | -0.10 | 0.01 | 0.00 | 0.01 | 0.69 | 0.73 | 0.74 | 0.00 | 0.00 | 0.01 | 0.557 | 0.648 | 144.58 | 21.7 |

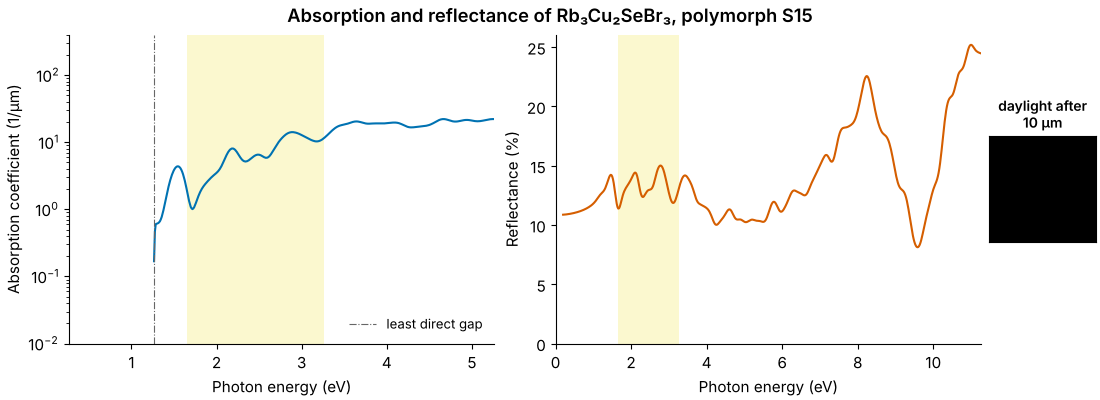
The absorption coefficient of the mean permittivity (left), and the reflectance face on as a mean over polarisations, smoothed by 0.05 eV (middle), moved up by 0.67 eV to HSE06's gap. Yellow marks the visible range. The square is the colour of daylight after 10 µm of the crystal, with no loss to reflection.

Daylight that has passed 10 µm of the crystal has the CIELAB coordinates L* 0, a* 0, b* 0, which is black. With no shift it has L* 0, a* 0, b* 0, which is black. Daylight and the eye are the CIE's standards, D65 and the observer of 1931.

These are the most prominent peaks of the mean ε₂ between bands below 11 eV, after smoothing by 0.1 eV. The shares are those of the transitions within 0.25 eV of each, by the shells on which they start and end.

| Energy (eV) | ε₂ | Largest shares |
| --- | --- | --- |
| 1.54 | 0.79 | Cu d → Cu d 25%, Cu d → Cu p 19% and Cu d → Se p 11% |
| 2.18 | 1.21 | Cu d → Cu d 25%, Cu d → Cu p 18% and Cu d → Se p 13% |
| 2.88 | 1.80 | Cu d → Cu d 25%, Cu d → Se p 17% and Cu d → Cu p 16% |
| 3.56 | 2.06 | Cu d → Cu d 23%, Cu d → Se p 17% and Cu d → Cu p 14% |
| 8.16 | 4.16 | Br p → Rb d 19% and Cu d → Rb d 8% |
| 10.48 | 3.76 | Br p → Rb d 34% and Cu d → Rb d 15% |

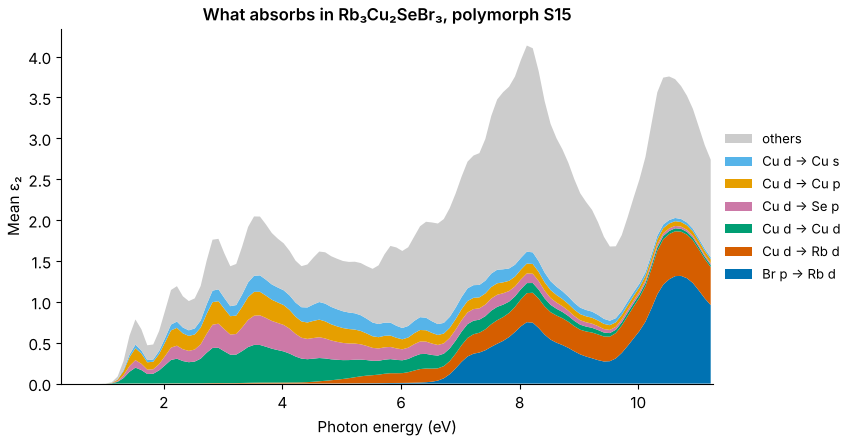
The mean ε₂, moved up by 0.67 eV to HSE06's gap, smoothed by 0.1 eV and split by the shells on which its transitions start and end. The shares are those at the coarser mesh's points, by the states' weights in the atoms' spheres.

#### Energy loss and films

A fast electron loses energy in proportion to −Im(1/ε), which peaks at a plasmon, where ε₁ passes through zero. A peak at which ε₁ stays far from zero comes from transitions between bands, and the main plasmon can lie above the range shown. Local fields, which are left out, move such peaks, and transitions above 30 eV count here only by their static part. The curve is highest near the end of its range, and isn't reliable there, since local fields can damp such a rise strongly and the calculated bands are running out.

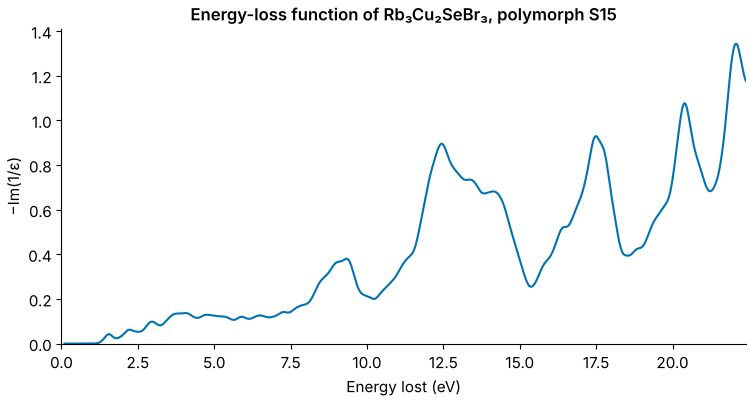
The loss function of the mean permittivity, as fast electrons would see it at small angles, moved up by 0.67 eV to HSE06's gap, smoothed by 0.1 eV.

| Peak (eV) | −Im(1/ε) | ε₁ there | ε₂ there |
| --- | --- | --- | --- |
| 9.32 | 0.38 | 1.06 | 2.00 |
| 12.44 | 0.90 | 0.19 | 1.06 |
| 17.50 | 0.93 | 0.35 | 0.90 |
| 20.40 | 1.08 | 0.11 | 0.86 |
| 22.08 | 1.34 | -0.05 | 0.72 |

A free-standing film of thickness d passes the share |(1 − r²) e^(iδ) / (1 − r² e^(2iδ))|² of the light, with r = (√ε − 1)/(√ε + 1) and δ = 2π √ε d/λ. The table gives it in %, for the mean permittivity.

| Wavelength (nm) | 50 nm | 200 nm | 1000 nm |
| --- | --- | --- | --- |
| 193 | 15.6 | 0.1 | 0.0 |
| 248 | 30.7 | 1.3 | 0.0 |
| 355 | 30.0 | 2.1 | 0.0 |
| 405 | 40.3 | 8.1 | 0.0 |
| 486 | 47.8 | 22.9 | 0.2 |
| 589 | 45.8 | 20.7 | 0.2 |
| 656 | 57.8 | 41.9 | 5.6 |
| 1064 | 81.8 | 80.1 | 98.1 |
| 1550 | 91.6 | 63.4 | 65.8 |
| 2500 | 96.7 | 71.6 | 66.3 |

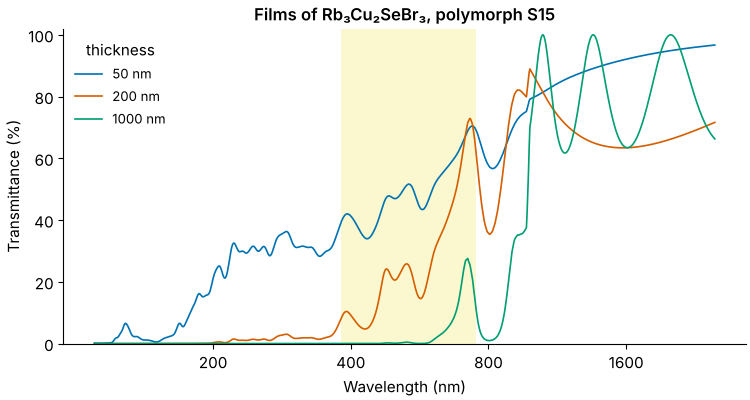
The transmittance of free-standing films of fine grains, with their interference fringes, moved up by 0.67 eV to HSE06's gap. Yellow marks the visible range.

#### Refractive index

Under the gap the principal indices are the roots of the tensor's eigenvalues, and the birefringence is the greatest less the least. The lattice's part, which lowers the index in the infrared, is left out.

| Wavelength (nm) | Least | Middle | Greatest | Mean | Birefringence |
| --- | --- | --- | --- | --- | --- |
| 1064 | 1.933 | 2.134 | 2.219 | 2.095 | 0.285 |
| 1550 | 1.914 | 2.052 | 2.084 | 2.017 | 0.171 |
| 2500 | 1.904 | 2.026 | 2.050 | 1.993 | 0.146 |
| 5000 | 1.900 | 2.016 | 2.037 | 1.984 | 0.137 |

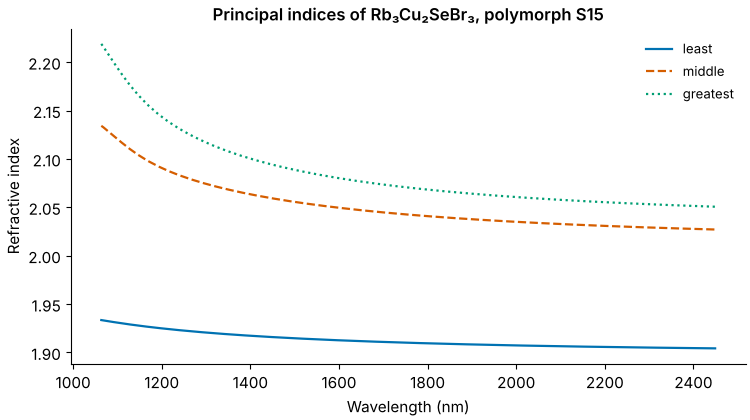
The three principal refractive indices where the crystal doesn't absorb by direct transitions, moved up by 0.67 eV to HSE06's gap. The lattice's part is left out.

Up to 0.95 eV the mean permittivity fits Sellmeier's form n² = 3.3289 + 0.6006 λ²/(λ² − 0.46339), with λ in µm, and misses by 3.1e-04 as a root mean square. From it come the group index, n − λ dn/dλ, and the dispersion of the group velocity, λ³/(2πc²) d²n/dλ². The lattice's part, which turns the dispersion negative in the infrared, is left out.

| Wavelength (nm) | Index | Group index | Dispersion (fs²/mm) |
| --- | --- | --- | --- |
| 1550 | 2.018 | 2.106 | 946 |
| 2500 | 1.994 | 2.020 | 381 |

#### Excitons

The gap is indirect, so this is the exciton between the two band edges, and not the one that light makes directly. The band structure's run gave the edges' curvatures along x, y and z, as inverse masses in units of the free electron's: 0.724, 1.155, 0.005 for holes and 3.990, 1.900, 0.000 for electrons. Their means are 0.628 and 1.963, so the reduced mass is μ = 1/(0.628 + 1.963) = 0.386. With the electronic permittivity ε = 3.93, the hydrogen model binds an exciton by 13.606 eV × μ/ε² = 340 meV, at a radius of 0.529 Å × ε/μ = 5.4 Å. That radius is under 8 Å, the least at which the model is trusted here, so the number only says that the exciton is tightly bound.

#### As a solar absorber

A film of thickness d with a mirror behind it absorbs the share 1 − exp(−2αd) of each energy in the standard spectrum AM1.5G (ASTM G173, 1000 W/m²), which gives its short-circuit current J. Its dark current is taken as the emission of a perfect absorber with its gap of 1.0702 eV, without spin–orbit coupling, at 300 K: J₀ = 2πq (kT)³ (x² + 2x + 2) exp(−x)/(h³c²) = 5.17e-13 mA/cm², with q the electron's charge and x the gap over kT. So a weak edge lowers the current, and isn't allowed to raise the open-circuit voltage, V = kT ln(J/J₀ + 1)/q. The efficiency is the greatest power on the diode's curve, J × V × the fill factor, over the sunlight's. All the sunlight above the gap would give 44.9 mA/cm² and 32.2%, which is Shockley and Queisser's limit. Defects, reflection and transport are left out.

| Thickness (nm) | J (mA/cm²) | Share of the light above the gap (%) | V (V) | Fill factor | Efficiency (%) |
| --- | --- | --- | --- | --- | --- |
| 50 | 12.06 | 27 | 0.796 | 0.860 | 8.2 |
| 100 | 18.74 | 42 | 0.807 | 0.861 | 13.0 |
| 200 | 25.77 | 57 | 0.815 | 0.862 | 18.1 |
| 500 | 32.71 | 73 | 0.822 | 0.863 | 23.2 |
| 1000 | 35.43 | 79 | 0.824 | 0.863 | 25.2 |
| 2000 | 36.54 | 81 | 0.824 | 0.864 | 26.0 |
| 5000 | 36.85 | 82 | 0.825 | 0.864 | 26.2 |

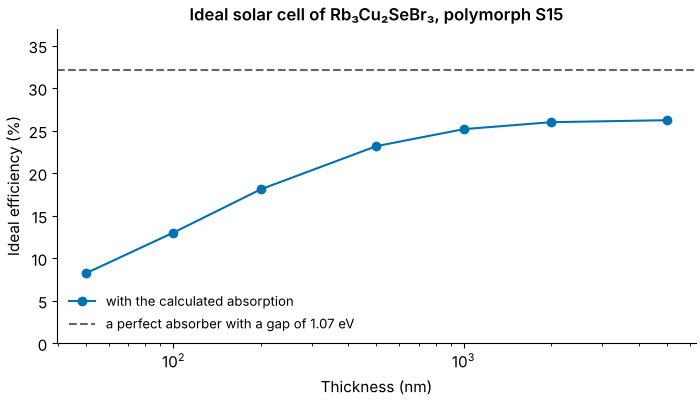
An ideal solar cell's efficiency against the film's thickness, with two passes of the light and a perfect absorber's dark current.

#### Error bars

Each value was found again from the coarser mesh's spectrum, and with the gap raised by its own error bar. Its error bar is the root of the sum of the two changes' squares. That covers the sampling of the Brillouin zone alone, and not along a₃, where both meshes have the same count. The last column has each value with r²SCAN+rVV10's own gap, and so shows how much it hangs on the functional. Neither covers excitons, local fields or the lattice's motion.

|  | Finer mesh | Coarser mesh | Gap raised by its error bar | ± | With no shift |
| --- | --- | --- | --- | --- | --- |
| Mean electronic permittivity after the shift | 3.929 | 3.916 | 3.919 | 0.016 | 4.443 |
| Least principal permittivity | 3.604 | 3.605 | 3.597 | 0.007 | 3.920 |
| Greatest principal permittivity | 4.134 | 4.118 | 4.121 | 0.020 | 4.794 |
| Mean index at 1064 nm | 2.0954 | 2.0681 | 2.0878 | 0.0283 | – |
| Birefringence at 1064 nm without local fields | 0.2852 | 0.2042 | 0.2748 | 0.0816 | – |
| Energy at which absorption first reaches 1 per µm (eV) | 1.379 | 1.437 | 1.395 | 0.061 | 0.755 |
| Absorption 0.5 eV above the least direct gap (1/µm) | 1.33 | 4.03 | 1.35 | 2.70 | 0.80 |
| Absorption 1 eV above the least direct gap (1/µm) | 6.31 | 4.37 | 6.36 | 1.95 | 4.33 |
| Ideal solar efficiency of a 500 nm film (%) | 23.19 | 21.23 | 23.31 | 1.96 | 7.29 |
| Ideal solar efficiency of a 2 µm film (%) | 26.00 | 23.95 | 26.13 | 2.06 | 8.67 |
| Solar limit of a perfect absorber with the same gap (%) | 32.16 | 32.16 | 32.57 | 0.40 | 9.60 |
| Reflectance at 589 nm (%) | 14.68 | 13.23 | 14.53 | 1.46 | 15.61 |

The error bar of HSE06's gaps is the 0.0179 eV between its two meshes, and covers the mesh alone.

#### Limits

The least gap is 0.20 eV under the least direct one, and absorption between the two, which needs a phonon, is left out.

The shift rests on HSE06. Another hybrid can give another gap, which the error bars don't cover.

The exciton's radius is too small for the hydrogen model, so its binding is only a rough size.

Local fields differ between the axes, so they can change the birefringence by far more than its error bar here. A self-consistent response to a field includes them, and this spectrum doesn't.

Gaussians at a few k-points give the absorption just above the edge as separate bumps, and what they spill under the least direct gap is cut from ε₂ but kept in ε₁. So the onset and any thin film's efficiency are rough.





Further known sources of error: the mesh of k-points or wave vectors.

## Carrier masses of Rb3Cu2SeBr3 (S15)

The bands are VASP's, in r²SCAN, with a Hubbard U where the polymorph has one.

The values are those of state S15, which stands for the polymorph.

### The bands

The cell, in Å, is the one relaxed in r²SCAN+rVV10, with 36 atoms. Tensors below are in its Cartesian frame, directions in square brackets are the nearest short multiples of its vectors, within 8°, and k-points are fractions of its reciprocal vectors.

```
    4.7308    -0.0638     0.0014
   -0.1242     6.9001     0.0315
   -1.2510    -0.8333    36.1743
```

The density was found in r²SCAN without spin–orbit coupling, in VASP, with plane waves to 500 eV on a 6×4×2 mesh. rVV10, which serves the forces, is left out. The last run stopped on the change in energy, with the density's residual still at 0.058.

VASP printed these iterations, with the energy, its change and the residuals:

```
       N       E                     dE             d eps       ncg     rms          rms(c)
DAV:   1    -0.546679915598E+03   -0.54668E+03   -0.10118E+01 16590   0.196E+01    0.773E+01
DAV:   2    -0.545997145647E+03    0.68277E+00   -0.20355E+01 13815   0.201E+01    0.233E+01
DAV:   3    -0.545774675369E+03    0.22247E+00   -0.18306E+00 13890   0.156E+01    0.160E+01
DAV:   4    -0.545789041275E+03   -0.14366E-01   -0.44401E-01 15930   0.589E+00    0.109E+01
DAV:   5    -0.545782366007E+03    0.66753E-02   -0.10407E-01 16905   0.213E+00    0.687E+00
DAV:   6    -0.545772929349E+03    0.94367E-02   -0.45183E-02 17580   0.139E+00    0.965E-01
DAV:   7    -0.545770799804E+03    0.21295E-02   -0.24711E-02 17565   0.135E+00    0.115E+00
DAV:   8    -0.545770067277E+03    0.73253E-03   -0.73218E-03 14910   0.666E-01    0.460E-01
DAV:   9    -0.545769628945E+03    0.43833E-03   -0.15786E-03 18615   0.294E-01    0.364E-01
DAV:  10    -0.545769634639E+03   -0.56937E-05   -0.43715E-04 11685   0.954E-02    0.374E-01
DAV:  11    -0.545769497451E+03    0.13719E-03   -0.10986E-04  8970   0.104E-01    0.125E-01
DAV:  12    -0.545769018693E+03    0.47876E-03   -0.90383E-04 15255   0.289E-01    0.736E-01
DAV:  13    -0.545769042838E+03   -0.24145E-04   -0.52953E-04 12135   0.774E-02    0.577E-01
DAV:  14    -0.545769044557E+03   -0.17191E-05   -0.24997E-05  8655   0.190E-02
   1 F= -.54576904E+03 E0= -.54576904E+03  d E =-.268118E-17
```

Transport needs the bands' slopes within a few kT of each edge, which a uniform mesh smooths over where a valley is narrow. So the levels were found on a 10×6×2 mesh, and its spacing was then halved, up to three times, wherever a band bends sharply near an edge. That gave 138 distinct k-points, 64 of them on the uniform mesh. 6 valence and 2 conduction bands come within 1.2 eV of the edges, and BoltzTraP2 fitted each by a Fourier series that reaches 134 Å in real space. The density, the levels and the fit took 2717 s on 60 CPUs (AMD EPYC).

These are the levels in eV that VASP returned at those k-points, beginning with the nearest to either edge. V1 is the highest valence level and C1 the lowest conduction level.

| k | V3 | V2 | V1 | C1 | C2 |
| --- | --- | --- | --- | --- | --- |
| (0, 0, 0) | 0.8243 | 1.0384 | 1.2531 | 1.9575 | 2.8811 |
| (0, 0, 0.5) | 0.8243 | 1.0384 | 1.2531 | 1.9575 | 2.8813 |
| (0, 0, 0.25) | 0.8243 | 1.0384 | 1.2531 | 1.9575 | 2.8812 |
| (0.35, −0.333, 0) | 0.5695 | 1.1143 | 1.5522 | 2.7193 | 3.5577 |
| (0.35, −0.333, 0.25) | 0.5695 | 1.1143 | 1.5522 | 2.7193 | 3.5577 |
| (0.35, −0.333, 0.5) | 0.5695 | 1.1143 | 1.5522 | 2.7193 | 3.5577 |
| (0.35, −0.333, −0.25) | 0.5695 | 1.1143 | 1.5522 | 2.7193 | 3.5577 |
| (0.45, −0.417, 0) | 0.5706 | 1.1755 | 1.5409 | 2.2372 | 3.3546 |
| (0.45, −0.417, 0.25) | 0.5706 | 1.1755 | 1.5409 | 2.2372 | 3.3546 |
| (0.45, −0.417, 0.5) | 0.5706 | 1.1755 | 1.5409 | 2.2372 | 3.3546 |
| (0.45, −0.417, −0.25) | 0.5706 | 1.1755 | 1.5409 | 2.2372 | 3.3546 |
| (0.3, −0.333, 0) | 0.6201 | 1.1000 | 1.5393 | 2.8307 | 3.6417 |
| (0.3, −0.333, 0.5) | 0.6201 | 1.1000 | 1.5393 | 2.8307 | 3.6417 |
| (0.3, −0.333, 0.25) | 0.6201 | 1.1000 | 1.5393 | 2.8307 | 3.6417 |
| (0.3, −0.333, −0.25) | 0.6201 | 1.1000 | 1.5393 | 2.8307 | 3.6417 |
| (0.5, 0.5, 0) | 0.6023 | 1.1941 | 1.5321 | 2.0599 | 3.3054 |
| (0.5, 0.5, 0.5) | 0.6023 | 1.1941 | 1.5321 | 2.0599 | 3.3054 |
| (0.5, 0.5, 0.25) | 0.6023 | 1.1941 | 1.5321 | 2.0599 | 3.3054 |
| (0.4, −0.333, 0) | 0.5152 | 1.1294 | 1.5270 | 2.6002 | 3.4830 |
| (0.4, −0.333, 0.5) | 0.5152 | 1.1294 | 1.5270 | 2.6002 | 3.4830 |
| (0.35, −0.417, 0) | 0.6492 | 1.1492 | 1.5258 | 2.5289 | 3.4821 |
| (0.35, −0.417, 0.25) | 0.6492 | 1.1492 | 1.5258 | 2.5289 | 3.4821 |
| (0.35, −0.417, 0.5) | 0.6492 | 1.1492 | 1.5258 | 2.5288 | 3.4821 |
| (0.35, −0.417, −0.25) | 0.6492 | 1.1492 | 1.5258 | 2.5289 | 3.4821 |
| (0.45, 0.5, 0) | 0.6145 | 1.1907 | 1.5206 | 2.0971 | 3.3171 |
| (0.45, 0.5, 0.25) | 0.6145 | 1.1907 | 1.5206 | 2.0971 | 3.3171 |
| (0.45, 0.5, 0.5) | 0.6145 | 1.1907 | 1.5206 | 2.0971 | 3.3171 |
| (0.45, 0.5, −0.25) | 0.6145 | 1.1907 | 1.5206 | 2.0971 | 3.3171 |
| (0.3, −0.25, 0) | 0.5170 | 1.0536 | 1.5203 | 2.9288 | 3.6690 |
| (0.3, −0.25, 0.25) | 0.5170 | 1.0536 | 1.5203 | 2.9288 | 3.6690 |
| (0.3, −0.25, 0.5) | 0.5170 | 1.0536 | 1.5203 | 2.9288 | 3.6690 |
| (0.3, −0.25, −0.25) | 0.5170 | 1.0536 | 1.5203 | 2.9288 | 3.6690 |
| (0.25, −0.25, 0) | 0.5880 | 1.0460 | 1.5197 | 2.9229 | 3.6342 |
| (0.25, −0.25, 0.25) | 0.5880 | 1.0460 | 1.5197 | 2.9229 | 3.6342 |
| (0.25, −0.25, 0.5) | 0.5880 | 1.0460 | 1.5197 | 2.9229 | 3.6342 |
| (0.25, −0.25, −0.25) | 0.5880 | 1.0460 | 1.5197 | 2.9229 | 3.6342 |
| (0, 0.083, 0) | 0.8456 | 1.0315 | 1.2299 | 1.9995 | 2.9289 |
| (0, 0.083, 0.25) | 0.8456 | 1.0315 | 1.2299 | 1.9995 | 2.9290 |
| (0, 0.083, 0.5) | 0.8456 | 1.0315 | 1.2299 | 1.9995 | 2.9291 |
| (0, 0.083, −0.25) | 0.8456 | 1.0315 | 1.2299 | 1.9995 | 2.9290 |
| (0.5, 0.417, 0) | 0.5509 | 1.1841 | 1.4995 | 2.1567 | 3.3209 |
| (0.5, 0.417, 0.25) | 0.5509 | 1.1841 | 1.4995 | 2.1567 | 3.3209 |
| (0.5, 0.417, 0.5) | 0.5509 | 1.1841 | 1.4995 | 2.1567 | 3.3209 |
| (0.5, 0.417, −0.25) | 0.5509 | 1.1841 | 1.4995 | 2.1567 | 3.3209 |
| (0.25, −0.333, 0) | 0.6558 | 1.0894 | 1.4900 | 2.9124 | 3.6816 |
| (0.25, −0.333, 0.25) | 0.6558 | 1.0894 | 1.4900 | 2.9124 | 3.6816 |
| (0.25, −0.333, 0.5) | 0.6558 | 1.0894 | 1.4900 | 2.9124 | 3.6816 |
| (0.25, −0.333, −0.25) | 0.6558 | 1.0894 | 1.4900 | 2.9124 | 3.6816 |
| (0.05, 0, 0) | 0.8144 | 0.9874 | 1.2966 | 2.0241 | 2.9154 |
| (0.05, 0, 0.25) | 0.8144 | 0.9874 | 1.2966 | 2.0241 | 2.9155 |
| (0.05, 0, 0.5) | 0.8144 | 0.9874 | 1.2966 | 2.0241 | 2.9156 |
| (0.05, 0, −0.25) | 0.8144 | 0.9874 | 1.2966 | 2.0241 | 2.9155 |
| (0.4, 0.5, 0) | 0.6424 | 1.1811 | 1.4839 | 2.2053 | 3.3517 |
| (0.4, 0.5, 0.5) | 0.6424 | 1.1811 | 1.4839 | 2.2053 | 3.3517 |
| (0.2, −0.167, 0) | 0.6612 | 0.9986 | 1.4735 | 2.7780 | 3.4596 |
| (0.2, −0.167, 0.5) | 0.6612 | 0.9986 | 1.4735 | 2.7780 | 3.4596 |
| (0.3, −0.417, 0) | 0.6792 | 1.1356 | 1.4693 | 2.7015 | 3.5686 |
| (0.3, −0.417, 0.25) | 0.6792 | 1.1356 | 1.4693 | 2.7015 | 3.5686 |
| (0.3, −0.417, 0.5) | 0.6792 | 1.1356 | 1.4693 | 2.7015 | 3.5686 |
| (0.3, −0.417, −0.25) | 0.6792 | 1.1356 | 1.4693 | 2.7015 | 3.5686 |
| (0.05, 0.083, 0) | 0.8289 | 0.9466 | 1.2363 | 2.0566 | 2.9484 |
| (0.05, 0.083, 0.25) | 0.8289 | 0.9466 | 1.2363 | 2.0566 | 2.9485 |
| (0.05, 0.083, 0.5) | 0.8289 | 0.9466 | 1.2363 | 2.0566 | 2.9486 |
| (0.05, 0.083, −0.25) | 0.8289 | 0.9466 | 1.2363 | 2.0566 | 2.9485 |
| (0.05, −0.083, 0) | 0.8334 | 1.0201 | 1.3008 | 2.0794 | 2.9718 |
| (0.05, −0.083, 0.25) | 0.8334 | 1.0201 | 1.3008 | 2.0794 | 2.9719 |
| (0.05, −0.083, 0.5) | 0.8334 | 1.0201 | 1.3008 | 2.0794 | 2.9720 |
| (0.05, −0.083, −0.25) | 0.8334 | 1.0201 | 1.3008 | 2.0794 | 2.9719 |
| (0.3, −0.167, 0) | 0.4960 | 0.9951 | 1.4171 | 2.9963 | 3.6514 |
| (0.3, −0.167, 0.5) | 0.4960 | 0.9951 | 1.4171 | 2.9963 | 3.6514 |
| (0.2, −0.333, 0) | 0.6769 | 1.0833 | 1.4122 | 2.9376 | 3.6570 |
| (0.2, −0.333, 0.5) | 0.6769 | 1.0833 | 1.4122 | 2.9376 | 3.6570 |
| (0, 0.167, 0) | 0.8807 | 1.0209 | 1.1726 | 2.1251 | 3.0558 |
| (0, 0.167, 0.5) | 0.8807 | 1.0209 | 1.1726 | 2.1251 | 3.0559 |
| (0, 0.167, 0.25) | 0.8807 | 1.0209 | 1.1726 | 2.1251 | 3.0558 |
| (0, 0.167, −0.25) | 0.8807 | 1.0209 | 1.1726 | 2.1251 | 3.0558 |
| (0.5, 0.333, 0) | 0.4612 | 1.1507 | 1.3866 | 2.4093 | 3.3656 |
| (0.5, 0.333, 0.5) | 0.4612 | 1.1507 | 1.3866 | 2.4093 | 3.3656 |
| (0.1, −0.167, 0) | 0.7995 | 1.0214 | 1.3645 | 2.3829 | 3.2045 |
| (0.1, −0.167, 0.5) | 0.7995 | 1.0214 | 1.3645 | 2.3829 | 3.2046 |
| (0.3, 0.5, 0) | 0.6953 | 1.1506 | 1.3438 | 2.5713 | 3.4708 |
| (0.3, 0.5, 0.5) | 0.6953 | 1.1506 | 1.3438 | 2.5713 | 3.4708 |
| (0.05, 0.167, 0) | 0.8762 | 0.9280 | 1.1403 | 2.1783 | 3.0497 |
| (0.05, 0.167, 0.25) | 0.8762 | 0.9280 | 1.1403 | 2.1783 | 3.0498 |
| (0.05, 0.167, 0.5) | 0.8762 | 0.9280 | 1.1403 | 2.1783 | 3.0499 |
| (0.05, 0.167, −0.25) | 0.8762 | 0.9280 | 1.1403 | 2.1783 | 3.0498 |
| (0.1, 0, 0) | 0.7759 | 0.9329 | 1.3283 | 2.2123 | 3.0127 |
| (0.1, 0, 0.5) | 0.7759 | 0.9329 | 1.3283 | 2.2123 | 3.0128 |
| (0.05, −0.167, 0) | 0.8506 | 1.0367 | 1.2607 | 2.2100 | 3.1088 |
| (0.05, −0.167, 0.25) | 0.8506 | 1.0367 | 1.2607 | 2.2100 | 3.1089 |
| (0.05, −0.167, 0.5) | 0.8506 | 1.0367 | 1.2607 | 2.2100 | 3.1089 |
| (0.05, −0.167, −0.25) | 0.8506 | 1.0367 | 1.2607 | 2.2100 | 3.1089 |
| (0.4, −0.167, 0) | 0.3761 | 0.9834 | 1.2631 | 3.0217 | 3.6140 |
| (0.4, −0.167, 0.5) | 0.3761 | 0.9834 | 1.2631 | 3.0217 | 3.6140 |
| (0.2, 0, 0) | 0.6475 | 0.8993 | 1.2559 | 2.7239 | 3.3135 |
| (0.2, 0, 0.5) | 0.6475 | 0.8993 | 1.2559 | 2.7239 | 3.3135 |
| (0.1, −0.333, 0) | 0.7807 | 1.0683 | 1.2292 | 2.7713 | 3.4939 |
| (0.1, −0.333, 0.5) | 0.7807 | 1.0683 | 1.2292 | 2.7713 | 3.4939 |
| (0.4, 0.333, 0) | 0.4998 | 1.1380 | 1.2064 | 2.3797 | 3.2817 |
| (0.4, 0.333, 0.5) | 0.4998 | 1.1380 | 1.2064 | 2.3797 | 3.2817 |
| (0.05, −0.25, 0) | 0.8516 | 1.0453 | 1.2039 | 2.4040 | 3.2790 |
| (0.05, −0.25, 0.25) | 0.8516 | 1.0453 | 1.2039 | 2.4040 | 3.2790 |
| (0.05, −0.25, 0.5) | 0.8516 | 1.0453 | 1.2039 | 2.4040 | 3.2791 |
| (0.05, −0.25, −0.25) | 0.8516 | 1.0453 | 1.2039 | 2.4040 | 3.2790 |
| (0, 0.25, 0) | 0.8926 | 1.0143 | 1.1217 | 2.3269 | 3.2165 |
| (0, 0.25, 0.25) | 0.8926 | 1.0143 | 1.1217 | 2.3269 | 3.2165 |
| (0, 0.25, 0.5) | 0.8926 | 1.0143 | 1.1217 | 2.3269 | 3.2166 |
| (0, 0.25, −0.25) | 0.8926 | 1.0143 | 1.1217 | 2.3269 | 3.2165 |
| (0.2, 0.5, 0) | 0.7177 | 1.1089 | 1.1813 | 2.9692 | 3.5281 |
| (0.2, 0.5, 0.5) | 0.7177 | 1.1089 | 1.1813 | 2.9692 | 3.5281 |
| (0, 0.5, 0) | 0.8404 | 0.9616 | 1.1634 | 3.1438 | 3.1709 |
| (0, 0.5, 0.5) | 0.8404 | 0.9616 | 1.1634 | 3.1438 | 3.1709 |
| (0.1, 0.167, 0) | 0.7862 | 0.8810 | 1.1010 | 2.3621 | 3.0816 |
| (0.1, 0.167, 0.5) | 0.7862 | 0.8810 | 1.1010 | 2.3621 | 3.0817 |
| (0.1, 0.5, 0) | 0.7850 | 1.0023 | 1.1452 | 3.1671 | 3.3158 |
| (0.1, 0.5, 0.5) | 0.7850 | 1.0023 | 1.1452 | 3.1671 | 3.3158 |
| (0.5, 0.167, 0) | 0.3649 | 0.9042 | 1.1424 | 2.9862 | 3.4769 |
| (0.5, 0.167, 0.5) | 0.3649 | 0.9042 | 1.1424 | 2.9862 | 3.4769 |
| (0.3, 0.333, 0) | 0.6122 | 1.0054 | 1.1382 | 2.5816 | 3.2411 |
| (0.3, 0.333, 0.5) | 0.6122 | 1.0054 | 1.1382 | 2.5816 | 3.2411 |
| (0.3, 0, 0) | 0.5234 | 0.8405 | 1.1300 | 3.0582 | 3.5146 |
| (0.3, 0, 0.5) | 0.5234 | 0.8405 | 1.1300 | 3.0582 | 3.5146 |
| (0, 0.333, 0) | 0.8752 | 0.9889 | 1.1263 | 2.5877 | 3.3396 |
| (0, 0.333, 0.5) | 0.8752 | 0.9889 | 1.1263 | 2.5877 | 3.3397 |
| (0.2, 0.333, 0) | 0.7082 | 0.8851 | 1.0932 | 2.9133 | 3.1848 |
| (0.2, 0.333, 0.5) | 0.7082 | 0.8851 | 1.0932 | 2.9133 | 3.1848 |
| (0.4, 0.167, 0) | 0.4456 | 0.7834 | 1.0878 | 2.9690 | 3.3241 |
| (0.4, 0.167, 0.5) | 0.4456 | 0.7834 | 1.0878 | 2.9690 | 3.3241 |
| (0.4, 0, 0) | 0.4360 | 0.6940 | 1.0734 | 3.1897 | 3.5300 |
| (0.4, 0, 0.5) | 0.4360 | 0.6940 | 1.0734 | 3.1897 | 3.5300 |
| (0.5, 0, 0) | 0.4384 | 0.5900 | 1.0639 | 3.2288 | 3.5127 |
| (0.5, 0, 0.5) | 0.4384 | 0.5900 | 1.0639 | 3.2288 | 3.5127 |
| (0.1, 0.333, 0) | 0.7942 | 0.9287 | 1.0525 | 2.7739 | 3.2575 |
| (0.1, 0.333, 0.5) | 0.7942 | 0.9287 | 1.0525 | 2.7739 | 3.2575 |
| (0.3, 0.167, 0) | 0.5782 | 0.7334 | 1.0441 | 3.0144 | 3.1502 |
| (0.3, 0.167, 0.5) | 0.5782 | 0.7334 | 1.0441 | 3.0144 | 3.1502 |
| (0.2, 0.167, 0) | 0.6380 | 0.8213 | 1.0295 | 2.8354 | 3.1273 |
| (0.2, 0.167, 0.5) | 0.6380 | 0.8213 | 1.0295 | 2.8354 | 3.1273 |

BoltzTraP2 returned 1.5557 eV for the valence band's top and 1.9575 eV for the conduction band's bottom. Their difference is a gap of 0.402 eV, against 0.461 eV in the run that relaxed the cell, which had rVV10 and other settings. A semilocal gap is too narrow, and a hybrid functional widens it by mixing in exact exchange. In separate runs in our DFT code, the dielectric-dependent hybrid of r²SCAN made this state's gap 1.566 eV wider than r²SCAN did, so for transport the two sides were moved that much further apart. That matters only for carriers that heat excites across it, and leaves the masses as they are.

A series can swing between its points, so 32 further k-points beside the edges were calculated and kept out of the fit:

| k | V1 calculated | V1 fitted | C1 calculated | C1 fitted |
| --- | --- | --- | --- | --- |
| (0.007, −0.005, 0.021) | 1.2545 | 1.2545 | 1.9591 | 1.9591 |
| (0.005, 0.026, −0.056) | 1.2507 | 1.2507 | 1.9617 | 1.9619 |
| (−0.019, 0.016, 0.141) | 1.2631 | 1.2628 | 1.9702 | 1.9701 |
| (−0.035, 0.068, −0.113) | 1.2784 | 1.2782 | 2.0280 | 2.0278 |
| (0.007, −0.005, −0.479) | 1.2545 | 1.2545 | 1.9591 | 1.9591 |
| (0.005, 0.026, 0.444) | 1.2507 | 1.2507 | 1.9617 | 1.9619 |
| (−0.019, 0.016, −0.359) | 1.2631 | 1.2628 | 1.9702 | 1.9701 |
| (−0.035, 0.068, 0.386) | 1.2784 | 1.2782 | 2.0280 | 2.0278 |
| (0.007, 0.162, 0.021) | 1.1697 | 1.1694 | 2.1140 | 2.1139 |
| (0.005, 0.193, −0.056) | 1.1469 | 1.1467 | 2.1795 | 2.1813 |
| (−0.019, 0.183, 0.141) | 1.1882 | 1.1881 | 2.1768 | 2.1780 |
| (−0.035, 0.235, −0.113) | 1.1854 | 1.1847 | 2.3299 | 2.3321 |
| (0.307, −0.338, 0.021) | 1.5421 | 1.5421 | 2.8088 | 2.8088 |
| (0.305, −0.307, −0.056) | 1.5451 | 1.5449 | 2.8572 | 2.8570 |
| (0.281, −0.317, 0.141) | 1.5317 | 1.5316 | 2.8823 | 2.8821 |
| (0.265, −0.265, −0.113) | 1.5278 | 1.5277 | 2.9256 | 2.9254 |
| (0.307, −0.338, −0.479) | 1.5421 | 1.5421 | 2.8088 | 2.8088 |
| (0.305, −0.307, 0.444) | 1.5451 | 1.5449 | 2.8572 | 2.8570 |
| (0.281, −0.317, −0.359) | 1.5317 | 1.5316 | 2.8823 | 2.8821 |
| (0.265, −0.265, 0.386) | 1.5278 | 1.5277 | 2.9256 | 2.9254 |
| (0.407, −0.338, 0.021) | 1.5251 | 1.5250 | 2.5692 | 2.5693 |
| (0.405, −0.307, −0.056) | 1.4932 | 1.4933 | 2.6661 | 2.6655 |
| (0.381, −0.317, 0.141) | 1.5285 | 1.5284 | 2.6887 | 2.6885 |
| (0.365, −0.265, −0.113) | 1.4860 | 1.4852 | 2.8446 | 2.8441 |
| (−0.493, 0.495, 0.021) | 1.5322 | 1.5323 | 2.0615 | 2.0614 |
| (−0.495, −0.474, −0.056) | 1.5274 | 1.5274 | 2.0681 | 2.0682 |
| (0.481, −0.484, 0.141) | 1.5336 | 1.5340 | 2.0735 | 2.0732 |
| (0.465, −0.432, −0.113) | 1.5369 | 1.5375 | 2.1722 | 2.1719 |
| (−0.493, 0.495, −0.479) | 1.5322 | 1.5323 | 2.0615 | 2.0614 |
| (−0.495, −0.474, 0.444) | 1.5274 | 1.5274 | 2.0681 | 2.0682 |
| (0.481, −0.484, −0.359) | 1.5336 | 1.5340 | 2.0735 | 2.0732 |
| (0.465, −0.432, 0.386) | 1.5369 | 1.5375 | 2.1722 | 2.1719 |

Over all the bands, weighted by how near each level is to its edge, the root mean square miss is 0.3 meV. The series overshoots the calculated edges by 3 meV at most.

### Valleys and band edges

A valley is a minimum of a band's distance from the gap. Minima with a barrier of under 15 meV between them count as one valley, which is placed at a point of symmetry if it holds one, and its depth is that of its lowest point. These lie within 0.3 eV of their edge. Copies are those that symmetry makes, less any that are joined in that way, and more copies or bands hold more carriers at the same energy.

| Carriers | k | Depth (eV) | Copies | Bands |
| --- | --- | --- | --- | --- |
| holes | (0.369, −0.367, 0) | 0.000 | 2 | 1 |
| electrons | (0, 0, 0.5) | 0.000 | 1 | 1 |
| electrons | (0.5, 0.5, 0) | 0.102 | 1 | 1 |

The highest valence band is 0.52 eV wide among the calculated points, and the lowest conduction band 1.27 eV.

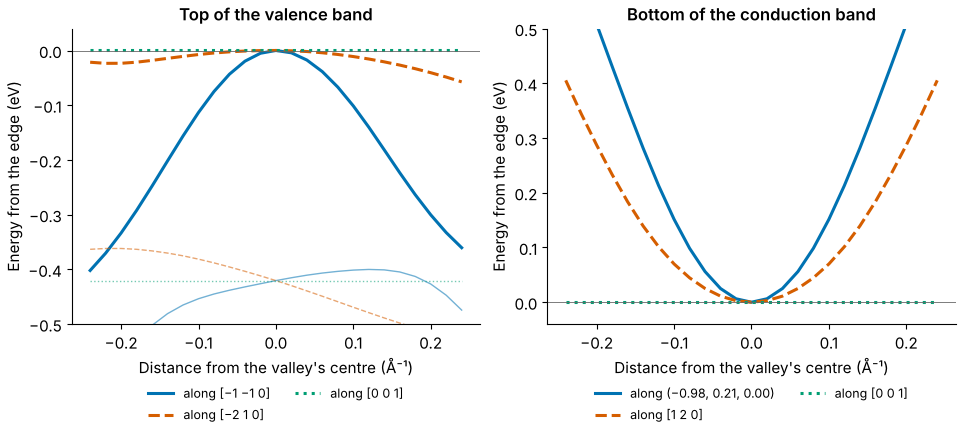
The interpolated bands of Rb3Cu2SeBr3 (S15) near each edge, in r²SCAN, along the three principal axes of that side's conductivity. Thick lines are the band at the edge, and thin ones any of the next three that come into view. The two panels have their own scales.

The band at the holes' edge, in eV from that edge, through k = (0.369, −0.367, 0):

| Distance (Å⁻¹) | Along [−1 −1 0] | Along [−2 1 0] | Along [0 0 1] |
| --- | --- | --- | --- |
| −0.24 | −0.4020 | −0.0214 | 0.0001 |
| −0.22 | −0.3704 | −0.0234 | 0.0001 |
| −0.20 | −0.3335 | −0.0233 | 0.0001 |
| −0.18 | −0.2922 | −0.0213 | 0.0001 |
| −0.16 | −0.2477 | −0.0180 | 0.0001 |
| −0.14 | −0.2017 | −0.0143 | 0.0001 |
| −0.12 | −0.1562 | −0.0107 | 0.0001 |
| −0.10 | −0.1132 | −0.0073 | 0.0001 |
| −0.08 | −0.0749 | −0.0045 | 0.0001 |
| −0.06 | −0.0432 | −0.0024 | 0.0001 |
| −0.04 | −0.0195 | −0.0009 | 0.0001 |
| −0.02 | −0.0050 | −0.0001 | 0.0001 |
| 0.00 | 0.0001 | 0.0001 | 0.0001 |
| 0.02 | −0.0042 | −0.0005 | 0.0001 |
| 0.04 | −0.0174 | −0.0018 | 0.0001 |
| 0.06 | −0.0386 | −0.0041 | 0.0001 |
| 0.08 | −0.0669 | −0.0072 | 0.0001 |
| 0.10 | −0.1012 | −0.0110 | 0.0001 |
| 0.12 | −0.1401 | −0.0155 | 0.0001 |
| 0.14 | −0.1816 | −0.0207 | 0.0001 |
| 0.16 | −0.2234 | −0.0266 | 0.0001 |
| 0.18 | −0.2635 | −0.0332 | 0.0001 |
| 0.20 | −0.3002 | −0.0405 | 0.0001 |
| 0.22 | −0.3327 | −0.0485 | 0.0001 |
| 0.24 | −0.3604 | −0.0573 | 0.0001 |

Its rise is its mean move away from the gap at ±0.04 Å⁻¹, and a parabola has m/mₑ = 3.81 eV Å² × k² over that rise. These masses are the fitted series' at this one point, and the next section's average over all the warm carriers.

| Along | Rise (meV) | Mass (mₑ) |
| --- | --- | --- |
| [−1 −1 0] | 18.55 | 0.33 |
| [−2 1 0] | 1.45 | 4.2 |
| [0 0 1] | 0.00 | flat |

The band at the electrons' edge, in eV from that edge, through k = (0, 0, 0.5):

| Distance (Å⁻¹) | Along (−0.98, 0.21, 0.00) | Along [1 2 0] | Along [0 0 1] |
| --- | --- | --- | --- |
| −0.24 | 0.6579 | 0.4055 | 0.0000 |
| −0.22 | 0.5841 | 0.3445 | 0.0000 |
| −0.20 | 0.5080 | 0.2871 | 0.0000 |
| −0.18 | 0.4309 | 0.2332 | 0.0000 |
| −0.16 | 0.3549 | 0.1835 | 0.0000 |
| −0.14 | 0.2816 | 0.1393 | 0.0000 |
| −0.12 | 0.2132 | 0.1014 | 0.0000 |
| −0.10 | 0.1515 | 0.0699 | 0.0000 |
| −0.08 | 0.0986 | 0.0446 | 0.0000 |
| −0.06 | 0.0560 | 0.0251 | 0.0000 |
| −0.04 | 0.0250 | 0.0111 | 0.0000 |
| −0.02 | 0.0063 | 0.0028 | 0.0000 |
| 0.00 | 0.0000 | 0.0000 | 0.0000 |
| 0.02 | 0.0063 | 0.0028 | 0.0000 |
| 0.04 | 0.0250 | 0.0111 | 0.0000 |
| 0.06 | 0.0560 | 0.0251 | 0.0000 |
| 0.08 | 0.0986 | 0.0446 | 0.0000 |
| 0.10 | 0.1515 | 0.0699 | 0.0000 |
| 0.12 | 0.2132 | 0.1014 | 0.0000 |
| 0.14 | 0.2816 | 0.1393 | 0.0000 |
| 0.16 | 0.3549 | 0.1835 | 0.0000 |
| 0.18 | 0.4309 | 0.2332 | 0.0000 |
| 0.20 | 0.5080 | 0.2871 | 0.0000 |
| 0.22 | 0.5841 | 0.3445 | 0.0000 |
| 0.24 | 0.6579 | 0.4055 | 0.0000 |

Its rises and masses are found in the same way.

| Along | Rise (meV) | Mass (mₑ) |
| --- | --- | --- |
| (−0.98, 0.21, 0.00) | 25.00 | 0.24 |
| [1 2 0] | 11.10 | 0.55 |
| [0 0 1] | 0.00 | flat |

### Effective masses

The mass that counts for conduction averages over every valley and band that the carriers occupy. With one time τ between collisions, σ = ne²τ/m, so the calculated σ/τ and n give the tensor 1/m without any knowledge of τ.

For holes at 300 K, BoltzTraP2 returned these densities and conductivities, with σ/τ in 10¹⁶ S/(m s):

| Fermi level into the band (eV) | Holes per cm³ | xx | xy | xz | yy | yz | zz |
| --- | --- | --- | --- | --- | --- | --- | --- |
| −0.220 | 1.41×10¹⁶ | 0.0389 | 0.0488 | 0.0002 | 0.0793 | 0.0004 | 0.0000 |
| −0.200 | 3.06×10¹⁶ | 0.0843 | 0.1059 | 0.0005 | 0.1719 | 0.0008 | 0.0000 |
| −0.180 | 6.64×10¹⁶ | 0.1827 | 0.2294 | 0.0011 | 0.3725 | 0.0018 | 0.0000 |
| −0.160 | 1.44×10¹⁷ | 0.3958 | 0.4970 | 0.0024 | 0.8069 | 0.0039 | 0.0000 |
| −0.140 | 3.11×10¹⁷ | 0.8570 | 1.0758 | 0.0052 | 1.7468 | 0.0084 | 0.0000 |
| −0.120 | 6.73×10¹⁷ | 1.8525 | 2.3257 | 0.0113 | 3.7759 | 0.0181 | 0.0001 |
| −0.100 | 1.45×10¹⁸ | 3.9918 | 5.0118 | 0.0244 | 8.1355 | 0.0390 | 0.0002 |
| −0.080 | 3.10×10¹⁸ | 8.5439 | 10.7286 | 0.0522 | 17.4092 | 0.0835 | 0.0004 |
| −0.060 | 6.56×10¹⁸ | 18.0341 | 22.6509 | 0.1101 | 36.7282 | 0.1762 | 0.0009 |
| −0.040 | 1.35×10¹⁹ | 37.0293 | 46.5301 | 0.2262 | 75.3367 | 0.3615 | 0.0018 |
| −0.020 | 2.64×10¹⁹ | 72.3242 | 90.9411 | 0.4422 | 146.8450 | 0.7047 | 0.0035 |
| 0.000 | 4.79×10¹⁹ | 130.6040 | 164.3120 | 0.7989 | 264.1750 | 1.2681 | 0.0062 |
| +0.020 | 7.86×10¹⁹ | 213.2000 | 268.0620 | 1.3033 | 428.5470 | 2.0576 | 0.0101 |

Between those rows, the 1.0×10¹⁷ holes per cm³ of a net doping of 10¹⁷ have this σ/τ, in the same unit:

```
    0.2753     0.3457     0.0017
    0.3457     0.5613     0.0027
    0.0017     0.0027     0.0000
```

Dividing by ne²/mₑ = 0.2818, also in that unit, gives 1/m in 1/mₑ:

```
    0.977     1.227     0.006
    1.227     1.992     0.010
    0.006     0.010     0.000
```

Its principal masses are 0.36 along [1 1 0], 6.4 along [2 −1 0] and over 30 along [0 0 1]. The conductivity mass of grains side by side is their harmonic mean, 1.01 mₑ. The Fermi level lies 0.169 eV from the edge, inside the gap, where one parabolic band of free electrons would hold 3.58×10¹⁶ per cm³. The density-of-states mass is therefore (1.00×10¹⁷/3.58×10¹⁶)^(2/3) = 1.98 mₑ.

With four different tenths of the k-points left out of the fit, though never the two at the edges, the conductivity mass is 1.009, 1.009, 1.010 and 1.012. Its largest change, 0.0017 mₑ, is taken as the error from the sampling.

For electrons at 300 K, BoltzTraP2 returned these densities and conductivities, with σ/τ in 10¹⁶ S/(m s):

| Fermi level into the band (eV) | Electrons per cm³ | xx | xy | xz | yy | yz | zz |
| --- | --- | --- | --- | --- | --- | --- | --- |
| −0.178 | 1.14×10¹⁶ | 0.1277 | −0.0142 | 0.0000 | 0.0636 | 0.0003 | 0.0000 |
| −0.158 | 2.46×10¹⁶ | 0.2766 | −0.0307 | 0.0000 | 0.1379 | 0.0006 | 0.0000 |
| −0.138 | 5.33×10¹⁶ | 0.5987 | −0.0664 | −0.0001 | 0.2985 | 0.0013 | 0.0000 |
| −0.118 | 1.15×10¹⁷ | 1.2942 | −0.1436 | −0.0002 | 0.6453 | 0.0029 | 0.0000 |
| −0.098 | 2.48×10¹⁷ | 2.7885 | −0.3092 | −0.0004 | 1.3906 | 0.0063 | 0.0000 |
| −0.078 | 5.32×10¹⁷ | 5.9677 | −0.6612 | −0.0009 | 2.9771 | 0.0134 | 0.0001 |
| −0.058 | 1.12×10¹⁸ | 12.5939 | −1.3926 | −0.0019 | 6.2870 | 0.0283 | 0.0001 |
| −0.038 | 2.31×10¹⁸ | 25.8573 | −2.8489 | −0.0038 | 12.9279 | 0.0582 | 0.0003 |
| −0.018 | 4.51×10¹⁸ | 50.5510 | −5.5345 | −0.0073 | 25.3555 | 0.1141 | 0.0005 |
| +0.002 | 8.19×10¹⁸ | 91.6848 | −9.9514 | −0.0128 | 46.2963 | 0.2084 | 0.0009 |
| +0.022 | 1.36×10¹⁹ | 151.4230 | −16.3151 | −0.0206 | 77.4813 | 0.3489 | 0.0016 |
| +0.042 | 2.06×10¹⁹ | 227.6710 | −24.5874 | −0.0312 | 119.3490 | 0.5376 | 0.0024 |
| +0.062 | 2.90×10¹⁹ | 316.6250 | −34.9936 | −0.0470 | 172.7110 | 0.7781 | 0.0035 |
| +0.082 | 3.88×10¹⁹ | 415.9110 | −48.5005 | −0.0734 | 240.3630 | 1.0830 | 0.0049 |
| +0.102 | 5.02×10¹⁹ | 524.9000 | −66.5613 | −0.1171 | 326.1910 | 1.4694 | 0.0067 |
| +0.122 | 6.33×10¹⁹ | 642.7520 | −89.8736 | −0.1817 | 431.6520 | 1.9439 | 0.0088 |

Between those rows, the 1.0×10¹⁷ electrons per cm³ of a net doping of 10¹⁷ have this σ/τ, in the same unit:

```
    1.1223    -0.1245    -0.0002
   -0.1245     0.5596     0.0025
   -0.0002     0.0025     0.0000
```

Dividing by ne²/mₑ = 0.2818, also in that unit, gives 1/m in 1/mₑ:

```
    3.983    -0.442    -0.001
   -0.442     1.986     0.009
   -0.001     0.009     0.000
```

Its principal masses are 0.25 along (0.98, −0.21, 0.00), 0.53 along [1 2 0] and over 30 along [0 0 1]. The conductivity mass of grains side by side is their harmonic mean, 0.503 mₑ. The Fermi level lies 0.122 eV from the edge, inside the gap, where one parabolic band of free electrons would hold 2.27×10¹⁷ per cm³. The density-of-states mass is therefore (1.00×10¹⁷/2.27×10¹⁷)^(2/3) = 0.579 mₑ.

With four different tenths of the k-points left out of the fit, though never the two at the edges, the conductivity mass is 0.5023, 0.5024, 0.5022 and 0.5023. Its largest change, 4.5×10⁻⁴ mₑ, is taken as the error from the sampling. BoltzTraP2's four fits and sums, for both carriers, took 9 s on 4 CPUs (AMD EPYC).

Hotter carriers reach further from the edge, where a band is no longer a parabola and other valleys begin:

| Carriers | T (K) | Lightest | Middle | Heaviest | Conductivity mass | Density-of-states mass |
| --- | --- | --- | --- | --- | --- | --- |
| holes | 300 | 0.356 | 6.37 | over 30 | 1.01 | 1.98 |
| holes | 600 | 0.385 | 6.85 | over 30 | 1.09 | 1.51 |
| holes | 900 | 0.435 | 7.19 | over 30 | 1.23 | 1.31 |
| electrons | 300 | 0.245 | 0.528 | over 30 | 0.503 | 0.579 |
| electrons | 600 | 0.258 | 0.480 | over 30 | 0.504 | 0.494 |
| electrons | 900 | 0.273 | 0.458 | over 30 | 0.513 | 0.465 |

### The undoped crystal

A band holds carriers as N = 2(m kT/2πħ²)^(3/2) levels at its edge would, with m the density-of-states mass above. Heat then excites nᵢ = √(N_c N_v) exp(−E_g/2kT) of each kind. The gap is 0.402 + 1.566 = 1.968 eV, with the correction from the dielectric-dependent hybrid of r²SCAN, and is kept at its value for atoms at rest. Hybrids differ in how much exact exchange they mix in, and so in the gap. In the calculation of this polymorph's optics, HSE06 widens it by 1.070 − 0.399 = 0.671 eV. That would multiply nᵢ at 300 K by exp((1.566 − 0.671) eV/2kT), which is about 3.3×10⁷, and shows how uncertain nᵢ is.

| T (K) | N_c (per cm³) | N_v (per cm³) | E_g/2kT | nᵢ (per cm³) | Fermi level above the valence top (eV) |
| --- | --- | --- | --- | --- | --- |
| 300 | 1.10×10¹⁹ | 7.01×10¹⁹ | 38.06 | 823 | 1.008 |
| 600 | 2.46×10¹⁹ | 1.32×10²⁰ | 19.03 | 3.10×10¹¹ | 1.027 |
| 900 | 4.14×10¹⁹ | 1.95×10²⁰ | 12.69 | 2.78×10¹⁴ | 1.044 |

### The Hall effect

With one kind of carrier alone, a Hall measurement gives n/r in place of the carriers' density n. With one time between collisions, the factor r is 1 for a single parabolic band, and departs from it where bands are warped or where light and heavy carriers conduct together. The sums were taken on a mesh of 105×75×15. For each carrier, S is the sum of v²(−∂f/∂E) along an axis, in 1/mₑ, and A is that of the slopes times the band's curvature in the plane of two axes, in 1/mₑ². For a field along axis 3, r₃ = A₁₂/(S₁S₂), and likewise for the others. None is given where the carriers would have to move along an axis with a mass over 3, since they would hop. A time that changes with energy would raise r. The fit and these sums took 2 s on 16 CPUs (Intel Xeon @ 2.80GHz).

For electrons, axes 1, 2 and 3 lie along (−0.98, 0.21, 0.00), [1 2 0] and [0 0 1].

| T (K) | Per cm³ | S₁ | S₂ | S₃ | A₂₃ | A₁₃ | A₁₂ | r₃ |
| --- | --- | --- | --- | --- | --- | --- | --- | --- |
| 300 | 10¹⁷ | 4.082 | 1.894 | 5.425×10⁻⁹ | 1.213×10⁻⁸ | 1.973×10⁻⁸ | 7.624 | 0.99 |
| 300 | 10¹⁹ | 4.058 | 1.921 | 3.657×10⁻⁹ | 7.633×10⁻⁹ | 1.049×10⁻⁸ | 7.634 | 0.98 |
| 300 | 10²⁰ | 3.554 | 2.427 | 1.109×10⁻⁸ | 7.084×10⁻⁹ | −1.945×10⁻⁸ | 7.409 | 0.87 |
| 600 | 10¹⁷ | 3.865 | 2.094 | 1.364×10⁻⁸ | −4.974×10⁻⁸ | 1.742×10⁻⁸ | 7.513 | 0.93 |
| 600 | 10¹⁹ | 3.824 | 2.131 | 1.466×10⁻⁸ | −6.172×10⁻⁸ | 1.760×10⁻⁸ | 7.490 | 0.92 |
| 600 | 10²⁰ | 3.425 | 2.400 | 5.253×10⁻⁸ | −3.149×10⁻⁷ | 7.489×10⁻⁸ | 7.039 | 0.87 |
| 900 | 10¹⁷ | 3.623 | 2.221 | 8.632×10⁻⁸ | −3.978×10⁻⁷ | 2.281×10⁻⁷ | 7.190 | 0.90 |
| 900 | 10¹⁹ | 3.586 | 2.243 | 9.664×10⁻⁸ | −4.399×10⁻⁷ | 2.512×10⁻⁷ | 7.147 | 0.90 |
| 900 | 10²⁰ | 3.265 | 2.366 | 2.245×10⁻⁷ | −1.038×10⁻⁶ | 6.077×10⁻⁷ | 6.629 | 0.87 |

### Limits

A mass's error bar is its largest change when a tenth of the k-points is left out of the fit. That covers the sampling alone, and not the functional or the model. Along [2 −1 0] and [0 0 1] the holes' mass is over 3, so their motion that way would be by hopping, and band transport's values along it aren't to be believed. Along [0 0 1] the electrons' mass is over 3, so their motion that way would be by hopping, and band transport's values along it aren't to be believed. Spin–orbit coupling is left out of S15, though heavy elements make up much of a band edge in the run that relaxed the cell, so that side's mass is uncertain. No Boltzmann mobility is given. It would need the static permittivity and the elastic constants of this cell from DFT. Whether the crystal can be doped is a question for its defects.

## Thermoelectric transport in Rb3Cu2SeBr3 (S15)

The bands are VASP's, in r²SCAN, with a Hubbard U where the polymorph has one.

The values are those of state S15, which stands for the polymorph. The bands, and any rates of scattering, are those of the calculation of the carriers.

### From the bands alone

The Seebeck coefficient S is the mean entropy that a carrier takes with it, over its charge. It depends on how the time between collisions changes with energy, and not on its size, so with few carriers, all of one kind, the bands nearly settle it. Rigid bands are filled to each doping. Two simple models show how much it hangs on the scattering: one time for all carriers, and a rate in proportion to the density of states, as sound waves give. σ/τ is the conductivity for each second of that one time. A mean S is tr(σS)/tr σ, in which each direction counts by its conductivity, so off-diagonal terms can put it outside the three entries shown. The second model's rate can turn the sign of S, which is that model's doing and no prediction. Where heat excites about as many carriers as the doping gives, electrons and holes cancel in S, which then hangs on the gap and on the ratio of their times.

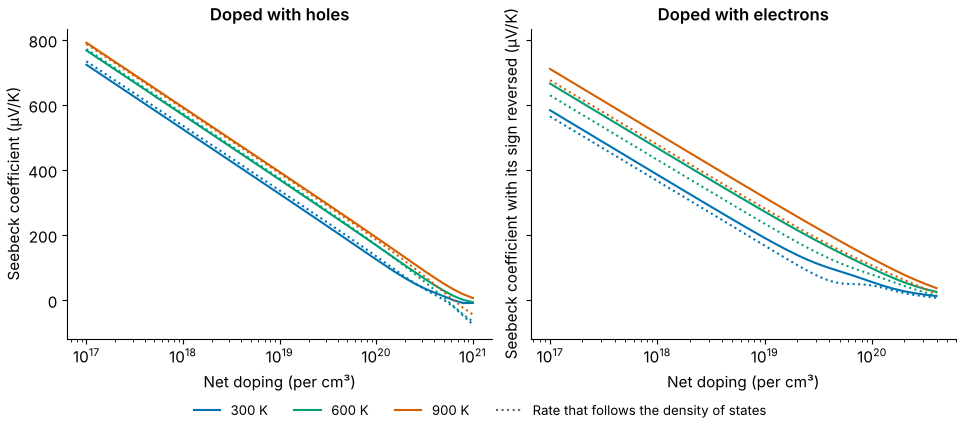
The Seebeck coefficient of Rb3Cu2SeBr3 (S15) from its bands alone, for grains side by side. Solid lines give every carrier the same time between collisions, and dotted ones a rate of scattering in proportion to the density of states.

With holes, BoltzTraP2's sums give the following, with S in μV/K:

| T (K) | Net doping per cm³ | Fermi level into the band (eV) | S xx | S yy | S zz | Mean S | Mean S in the second model | σ/τ (S/(m s)) |
| --- | --- | --- | --- | --- | --- | --- | --- | --- |
| 300 | 10¹⁷ | −0.169 | +727 | +712 | +704 | +724 | +735 | 2.79×10¹⁵ |
| 300 | 3×10¹⁷ | −0.141 | +633 | +618 | +609 | +629 | +640 | 8.37×10¹⁵ |
| 300 | 10¹⁸ | −0.110 | +529 | +514 | +505 | +526 | +536 | 2.79×10¹⁶ |
| 300 | 3×10¹⁸ | −0.081 | +434 | +419 | +411 | +431 | +441 | 8.36×10¹⁶ |
| 300 | 10¹⁹ | −0.048 | +331 | +315 | +307 | +327 | +338 | 2.78×10¹⁷ |
| 300 | 3×10¹⁹ | −0.016 | +237 | +220 | +212 | +231 | +242 | 8.29×10¹⁷ |
| 300 | 10²⁰ | +0.032 | +137 | +116 | +104 | +125 | +135 | 2.70×10¹⁸ |
| 300 | 3×10²⁰ | +0.127 | +59 | +36 | +17 | +40 | +38 | 7.28×10¹⁸ |
| 300 | 10²¹ | +0.367 | −20 | +43 | +66 | −8 | −74 | 9.40×10¹⁸ |
| 600 | 10¹⁷ | −0.371 | +783 | +762 | +756 | +768 | +772 | 2.58×10¹⁵ |
| 600 | 3×10¹⁷ | −0.315 | +688 | +668 | +661 | +673 | +678 | 7.73×10¹⁵ |
| 600 | 10¹⁸ | −0.252 | +584 | +564 | +558 | +570 | +574 | 2.58×10¹⁶ |
| 600 | 3×10¹⁸ | −0.195 | +490 | +469 | +463 | +475 | +479 | 7.73×10¹⁶ |
| 600 | 10¹⁹ | −0.131 | +386 | +365 | +359 | +371 | +375 | 2.57×10¹⁷ |
| 600 | 3×10¹⁹ | −0.070 | +291 | +270 | +265 | +275 | +279 | 7.65×10¹⁷ |
| 600 | 10²⁰ | +0.009 | +186 | +166 | +163 | +169 | +170 | 2.48×10¹⁸ |
| 600 | 3×10²⁰ | +0.121 | +87 | +76 | +109 | +71 | +63 | 6.58×10¹⁸ |
| 600 | 10²¹ | +0.348 | −22 | +46 | +88 | −6 | −65 | 9.53×10¹⁸ |
| 900 | 10¹⁷ | −0.587 | +805 | +796 | +820 | +792 | +788 | 2.29×10¹⁵ |
| 900 | 3×10¹⁷ | −0.502 | +711 | +702 | +726 | +697 | +693 | 6.87×10¹⁵ |
| 900 | 10¹⁸ | −0.409 | +607 | +598 | +622 | +593 | +589 | 2.29×10¹⁶ |
| 900 | 3×10¹⁸ | −0.323 | +512 | +504 | +527 | +498 | +494 | 6.87×10¹⁶ |
| 900 | 10¹⁹ | −0.228 | +408 | +400 | +424 | +394 | +390 | 2.28×10¹⁷ |
| 900 | 3×10¹⁹ | −0.139 | +313 | +305 | +332 | +299 | +294 | 6.78×10¹⁷ |
| 900 | 10²⁰ | −0.030 | +207 | +202 | +237 | +193 | +186 | 2.18×10¹⁸ |
| 900 | 3×10²⁰ | +0.102 | +104 | +113 | +176 | +95 | +79 | 5.65×10¹⁸ |
| 900 | 10²¹ | +0.328 | +1 | +54 | +99 | +7 | −44 | 9.14×10¹⁸ |

With four different tenths of the k-points left out of the fit, the mean S at 300 K and 10¹⁹ holes per cm³ is +326.4, +326.6, +326.7 and +326.6.

With electrons, BoltzTraP2's sums give the following, with S in μV/K:

| T (K) | Net doping per cm³ | Fermi level into the band (eV) | S xx | S yy | S zz | Mean S | Mean S in the second model | σ/τ (S/(m s)) |
| --- | --- | --- | --- | --- | --- | --- | --- | --- |
| 300 | 10¹⁷ | −0.122 | −581 | −593 | −526 | −584 | −565 | 5.61×10¹⁵ |
| 300 | 3×10¹⁷ | −0.093 | −486 | −505 | −425 | −490 | −470 | 1.68×10¹⁶ |
| 300 | 10¹⁸ | −0.061 | −382 | −393 | −320 | −386 | −367 | 5.61×10¹⁶ |
| 300 | 3×10¹⁸ | −0.030 | −288 | −296 | −232 | −292 | −272 | 1.68×10¹⁷ |
| 300 | 10¹⁹ | +0.010 | −187 | −203 | −169 | −192 | −168 | 5.61×10¹⁷ |
| 300 | 3×10¹⁹ | +0.064 | −105 | −127 | −207 | −114 | −77 | 1.69×10¹⁸ |
| 300 | 10²⁰ | +0.170 | −48 | −65 | −179 | −56 | −46 | 5.62×10¹⁸ |
| 300 | 3×10²⁰ | +0.392 | −17 | −20 | −201 | −18 | −13 | 1.45×10¹⁹ |
| 600 | 10¹⁷ | −0.285 | −654 | −680 | −1035 | −666 | −630 | 5.60×10¹⁵ |
| 600 | 3×10¹⁷ | −0.228 | −559 | −576 | −942 | −571 | −535 | 1.68×10¹⁶ |
| 600 | 10¹⁸ | −0.165 | −456 | −485 | −840 | −468 | −432 | 5.60×10¹⁶ |
| 600 | 3×10¹⁸ | −0.106 | −362 | −391 | −755 | −374 | −337 | 1.68×10¹⁷ |
| 600 | 10¹⁹ | −0.037 | −260 | −291 | −650 | −272 | −235 | 5.59×10¹⁷ |
| 600 | 3×10¹⁹ | +0.038 | −171 | −201 | −572 | −184 | −148 | 1.67×10¹⁸ |
| 600 | 10²⁰ | +0.162 | −88 | −109 | −451 | −98 | −79 | 5.47×10¹⁸ |
| 600 | 3×10²⁰ | +0.389 | −33 | −40 | −247 | −36 | −26 | 1.43×10¹⁹ |
| 900 | 10¹⁷ | −0.467 | −698 | −729 | −1097 | −711 | −676 | 5.49×10¹⁵ |
| 900 | 3×10¹⁷ | −0.382 | −603 | −634 | −1003 | −616 | −582 | 1.65×10¹⁶ |
| 900 | 10¹⁸ | −0.288 | −500 | −530 | −899 | −513 | −478 | 5.49×10¹⁶ |
| 900 | 3×10¹⁸ | −0.201 | −405 | −436 | −803 | −418 | −384 | 1.65×10¹⁷ |
| 900 | 10¹⁹ | −0.102 | −303 | −333 | −696 | −316 | −282 | 5.48×10¹⁷ |
| 900 | 3×10¹⁹ | −0.001 | −211 | −240 | −587 | −224 | −192 | 1.63×10¹⁸ |
| 900 | 10²⁰ | +0.145 | −119 | −139 | −438 | −128 | −107 | 5.29×10¹⁸ |
| 900 | 3×10²⁰ | +0.384 | −48 | −59 | −214 | −53 | −38 | 1.39×10¹⁹ |

With four different tenths of the k-points left out of the fit, the mean S at 300 K and 10¹⁹ electrons per cm³ is −191.6, −191.5, −191.6 and −191.6.

### Limits

The error bar on a Seebeck coefficient from the bands alone is its largest change when a tenth of the k-points is left out of the fit. That covers the sampling alone, and not the functional or the model. Along [2 −1 0] and [0 0 1] the holes' mass is over 3, so their motion that way would be by hopping, and band transport's values along it aren't to be believed. Along [0 0 1] the electrons' mass is over 3, so their motion that way would be by hopping, and band transport's values along it aren't to be believed. Spin–orbit coupling is left out of S15, though heavy elements make up much of a band edge in the run that relaxed the cell, so that side's mass is uncertain. No power factor is given. It would need the static permittivity and the elastic constants of this cell from DFT. The bands are taken as rigid, and as they are at 0 K. Whether the crystal can be doped so far, or survives these temperatures, isn't decided here.
